# Simulated properties of NaFeCuO2, polymorph S47

The nominal charges in NaFeCuO2 are Na +1, Fe +2, Cu +1 and O -2. A structure search gave the polymorphs and their orderings their names. “The learned potential” is the interatomic potential of that search. Our DFT code, like VASP, is a plane-wave DFT code. These logs supplement a report on the compound, whose other calculations supply the inputs that aren't derived here.

S47, an ordered state, as partly relaxed in r²SCAN+rVV10 with no U, in fractional coordinates:
P1; a 3.012, b 15.461, c 15.741, α 74.8, β 90.0, γ 84.4
Na 0.479 0.042 0.740
Na 0.663 0.674 0.380
Na 0.305 0.392 0.757
Na 0.980 0.037 0.575
Na 0.154 0.688 0.192
Na 0.804 0.394 0.592
Na 0.484 0.029 0.413
Na 0.303 0.393 0.421
Na 0.984 0.030 0.247
Na 0.480 0.037 0.076
Na 0.978 0.043 0.907
Na 0.162 0.673 0.568
Fe 0.076 0.847 0.402
Fe 0.893 0.212 0.420
Fe 0.571 0.856 0.232
Fe 0.890 0.219 0.749
Fe 0.067 0.863 0.064
Fe 0.390 0.219 0.583
Fe 0.567 0.865 0.899
Fe 0.389 0.221 0.920
Fe 0.067 0.865 0.733
Fe 0.397 0.205 0.256
Fe 0.573 0.853 0.569
Fe 0.895 0.210 0.089
Cu 0.301 0.396 0.257
Cu 0.740 0.518 0.249
Cu 0.167 0.666 0.996
Cu 0.234 0.530 0.124
Cu 0.665 0.670 0.866
Cu 0.730 0.539 0.000
Cu 0.793 0.412 0.890
Cu 0.162 0.676 0.740
Cu 0.229 0.542 0.876
Cu 0.798 0.403 0.135
Cu 0.724 0.552 0.754
Cu 0.294 0.411 0.011
O 0.538 0.922 0.330
O 0.932 0.134 0.332
O 0.357 0.284 0.345
O 0.111 0.776 0.305
O 0.033 0.932 0.161
O 0.926 0.146 0.658
O 0.351 0.297 0.674
O 0.603 0.792 0.136
O 0.038 0.922 0.493
O 0.428 0.142 0.495
O 0.852 0.295 0.507
O 0.614 0.770 0.477
O 0.030 0.939 0.823
O 0.424 0.152 0.824
O 0.850 0.300 0.848
O 0.602 0.795 0.806
O 0.532 0.934 0.656
O 0.432 0.135 0.163
O 0.861 0.276 0.184
O 0.108 0.783 0.644
O 0.530 0.938 0.990
O 0.927 0.145 0.992
O 0.358 0.284 0.019
O 0.103 0.793 0.972
Na has 3 or 6 O at 2.20–2.51 Å; Fe has 6 O at 2.01–2.23 Å; Cu has 0 or 1 O at 1.89–2.01 Å; Cu–Cu contacts of 2.39–2.50 Å.
By those neighbours, the Na polyhedra share corners and edges with one another and form chains and sheets; the Fe polyhedra share edges with one another and form sheets; no two Cu share an anion. All the bonds between cations and anions together form isolated groups and sheets.

A calculation below may use another cell or other axes, or relax the structure again.

## Magnetism of NaFeCuO2, polymorph S47

These runs look for the magnetic ground state. They fix a Hubbard U, try several fillings of the open shells, and go on to compare spin orders where there are any to compare.

Starting structure, polymorph S47 (state S3), as r²SCAN+rVV10 relaxed it
atoms  volume (Å³ an atom)
60     11.721

Our DFT code, linear response in r²SCAN+U, polymorph S47, in a first state, with U in = Fe 4.0 eV, cell repeated 1×1×1
Crystal: 60 atoms, lattice volume = 703.250 Å³
Fe (atom 36 and its equivalents): n₀ = 5.7341, χ₀ = -0.1917 eV⁻¹, χ = -0.1089 eV⁻¹, U = 3.965 eV
Fe (atom 37 and its equivalents): n₀ = 5.8093, χ₀ = -0.5987 eV⁻¹, χ = -0.1391 eV⁻¹, U = 5.520 eV
Fe (atom 38 and its equivalents): n₀ = 5.7370, χ₀ = -0.1796 eV⁻¹, χ = -0.1061 eV⁻¹, U = 3.859 eV
Fe (atom 39 and its equivalents): n₀ = 5.8604, χ₀ = -0.1864 eV⁻¹, χ = -0.1049 eV⁻¹, U = 4.159 eV
Fe (atom 40 and its equivalents): n₀ = 5.7359, χ₀ = -0.1869 eV⁻¹, χ = -0.1070 eV⁻¹, U = 3.993 eV
Fe (atom 41 and its equivalents): n₀ = 5.7409, χ₀ = -0.2226 eV⁻¹, χ = -0.1143 eV⁻¹, U = 4.253 eV
Fe (atom 42 and its equivalents): n₀ = 5.7486, χ₀ = -0.2072 eV⁻¹, χ = -0.1100 eV⁻¹, U = 4.261 eV
Fe (atom 43 and its equivalents): n₀ = 5.7397, χ₀ = -0.2094 eV⁻¹, χ = -0.1113 eV⁻¹, U = 4.207 eV
(the other sites' lines are left out, though they count in each element's mean)

Our DFT code, linear response in r²SCAN+U, polymorph S47, in the lowest state of the search below, with U in = Fe 4.3 eV, cell repeated 1×1×1
Crystal: 60 atoms, lattice volume = 703.250 Å³
Fe (atom 36 and its equivalents): n₀ = 5.7248, χ₀ = -0.2545 eV⁻¹, χ = -0.1117 eV⁻¹, U = 5.018 eV
Fe (atom 37 and its equivalents): n₀ = 5.7658, χ₀ = -0.4996 eV⁻¹, χ = -0.1360 eV⁻¹, U = 5.355 eV
Fe (atom 38 and its equivalents): n₀ = 5.7279, χ₀ = -0.1771 eV⁻¹, χ = -0.1084 eV⁻¹, U = 3.583 eV
Fe (atom 39 and its equivalents): n₀ = 5.8549, χ₀ = -0.2141 eV⁻¹, χ = -0.1095 eV⁻¹, U = 4.459 eV
Fe (atom 40 and its equivalents): n₀ = 5.7273, χ₀ = -0.1849 eV⁻¹, χ = -0.1069 eV⁻¹, U = 3.941 eV
Fe (atom 41 and its equivalents): n₀ = 5.7324, χ₀ = -0.3327 eV⁻¹, χ = -0.1185 eV⁻¹, U = 5.436 eV
Fe (atom 42 and its equivalents): n₀ = 5.7390, χ₀ = -0.2033 eV⁻¹, χ = -0.1113 eV⁻¹, U = 4.064 eV
Fe (atom 43 and its equivalents): n₀ = 5.7306, χ₀ = -0.2057 eV⁻¹, χ = -0.1124 eV⁻¹, U = 4.035 eV
(the other sites' lines are left out, though they count in each element's mean)



Occupation-matrix control in r²SCAN+U, polymorph S47, Fe with 6 electrons: 9 of 9 starts converged (the shell has 5 high-spin fillings), and the lowest 9 are listed. Heights are counted from the state that the search began with, which lies below them all
start                         above lowest (eV an ion)  gap (eV)  moments (μB)
↑ z2 xz yz x2-y2 xy, ↓ x2-y2  0.0044                    0.00      O |m| 0.24 to 0.31 Fe |m| 3.93 to 4.06
↑ z2 xz yz x2-y2 xy, ↓ z2     0.0065                    0.00      O |m| 0.24 to 0.31 Fe |m| 3.98 to 4.06
↑ z2 xz yz x2-y2 xy, ↓ xy     0.2686                    0.00      O |m| 0.01 to 0.31 Fe |m| 3.02 to 4.07
↑ z2 xz yz x2-y2 xy, ↓ xz     0.4754                    0.00      O |m| 0.04 to 0.29 Fe |m| 3.02 to 4.06
↑ z2 xz yz x2-y2 xy, ↓ yz     0.6233                    0.00      O |m| 0.01 to 0.28 Fe |m| 3.00 to 4.05
↑ xz yz xy, ↓ xz yz xy        1.3448                    0.00      O |m| 0.07 to 0.14 Fe |m| 1.03 to 1.48
↑ z2 xz yz xy, ↓ xz xy        1.3460                    0.00      O |m| 0.08 to 0.11 Fe |m| 1.03 to 1.51
↑ z2 xz yz xy, ↓ xz yz        1.3464                    0.00      O |m| 0.07 to 0.14 Fe |m| 1.03 to 1.48
↑ z2 xz yz, ↓ z2 xz yz        1.3512                    0.00      O |m| 0.00 to 0.12 Fe |m| 1.03 to 1.50

Our DFT code, U-ramping in r²SCAN+U, polymorph S47 (some columns)
ramp step   1: up U = 0.0000 eV  F+E_penalty+E_count = -164925.34274812 eV  (n_scf = 58, accepted)
ramp step   2: up U = 0.2500 eV  F+E_penalty+E_count = -164924.24067657 eV  (n_scf = 25, accepted)
ramp step   3: up U = 0.5000 eV  F+E_penalty+E_count = -164923.14956860 eV  (n_scf = 24, accepted)
ramp step   4: up U = 1.0000 eV  F+E_penalty+E_count = -164920.99988478 eV  (n_scf = 23, accepted)
ramp step   5: up U = 1.5000 eV  F+E_penalty+E_count = -164918.89264777 eV  (n_scf = 23, accepted)
ramp step   6: up U = 2.2500 eV  F+E_penalty+E_count = -164915.81011147 eV  (n_scf = 26, accepted)
ramp step   7: up U = 3.0000 eV  F+E_penalty+E_count = -164912.82122468 eV  (n_scf = 30, accepted)
ramp step   8: up U = 3.7500 eV  F+E_penalty+E_count = -164909.93053600 eV  (n_scf = 28, rejected: om_jump)
ramp step   9: up U = 3.3750 eV  F+E_penalty+E_count = -164911.36311752 eV  (n_scf = 26, accepted)
ramp step  10: up U = 3.7500 eV  F+E_penalty+E_count = -164909.93053600 eV  (n_scf = 25, accepted)
ramp step  11: up U = 4.3000 eV  F+E_penalty+E_count = -164907.87550386 eV  (n_scf = 29, accepted)

The routes to the ground state at that U, polymorph S47. Each is named for its start, which the run is free to leave. The fillings tried have the nominal charge's count of electrons, or one within an electron of it. Where none of them beat the state that the search began with, an element's lowest filling is that state's
route                          E (eV)         gap (eV)  moments (μB)
lowest of all                  -164907.88296  0.0       O |m| 0.23 to 0.31 Fe |m| 3.90 to 4.06
each element's lowest filling  -164907.80479  0.0       O |m| 0.24 to 0.31 Fe |m| 3.98 to 4.06
Our code's search              -164907.87094  0.0       O |m| 0.22 to 0.31 Fe |m| 3.82 to 4.06
U-ramping                      -164907.87094  0.0       O |m| 0.22 to 0.31 Fe |m| 3.82 to 4.06

Unlike fillings after relaxation of the cell and atoms in r²SCAN+U+D4, polymorph S47. The spin orders are calculated on filling 1
state      atoms  volume (Å³ an atom)  space group  E (eV)         gap (eV)  moments (μB)
filling 1  60     11.906               Cm           -164912.83101  0.0       O |m| 0.24 to 0.30 Fe |m| 3.95 to 4.06
filling 2  60     11.908               Cm           -164912.79939  0.0       O |m| 0.21 to 0.30 Fe |m| 3.85 to 4.07

The same in HSE06+D4, polymorph S47
state      E (eV)         gap (eV)  moments (μB)
filling 1  -164698.15373  0.0       Fe |m| 0.99 to 1.06
filling 2  -164699.65347  0.0       O |m| 0.02 to 0.18 Fe |m| 0.99 to 4.04

The primitive cell to which the supercells and wavevectors below refer, and its spins, polymorph S47
a =   0.0002  -3.0089  -0.0000  (Å; length 3.009)
b = -15.5512   1.5055   0.0798  (Å; length 15.624)
c =   4.2296  -0.0004 -15.2884  (Å; length 15.863)
element  fractional position   moment (μB)
Fe       0.9232 0.8482 0.5977  +4.06
Fe       0.1056 0.2124 0.5826  +3.96
Fe       0.4273 0.8562 0.7670  +4.03
Fe       0.1091 0.2190 0.2520  +3.95
Fe       0.9313 0.8640 0.9353  +4.05
Fe       0.6089 0.2185 0.4187  +4.06
Fe       0.4315 0.8644 0.1004  +4.04
Fe       0.6086 0.2182 0.0822  +4.05
Fe       0.9314 0.8640 0.2665  +4.03
Fe       0.6023 0.2059 0.7463  +4.03
Fe       0.4261 0.8536 0.4312  +4.05
Fe       0.1044 0.2103 0.9134  +4.03

Collinear spin orders in r²SCAN+U, polymorph S47: the lowest 14 of 34, each against parallel spins in its own supercell (rows of the matrix on the primitive cell)
supercell    spins                     above parallel (meV a primitive cell)  gap (eV)
100/010/001  udududududud              -7.243                                 0.00
100/020/001  ddddddududdddddddddddddd  3.645                                  0.00
100/011/002  dudududududdududddududuu  8.583                                  0.00
100/010/001  uduuuduuuuuu              21.170                                 0.00
100/010/001  uudududududu              25.899                                 0.00
100/010/001  uduudududdud              29.559                                 0.00
100/010/001  ududddddduuu              29.959                                 0.00
100/010/001  uududuuduuud              30.512                                 0.00
100/010/001  uddudduuuduu              32.491                                 0.00
100/010/001  udddddduuuuu              33.925                                 0.00
100/010/001  uuuddddddudd              37.823                                 0.00
100/010/001  uduuuduududu              40.981                                 0.00
100/010/001  uuddududuuuu              44.433                                 0.00
100/010/001  uudddddddudu              50.692                                 0.00

The order that is called the lowest from here on, polymorph S47
udududududud in 100/010/001

Heisenberg fit, E = −Σ J s·s′ over pairs of unit spins within 10.0 Å, polymorph S47: 34 orders, rms energy 123.634 meV, rms miss of an order that is left out 20.868 meV
pair   distance (Å)  pairs a cell  J (meV)         error (meV)
Fe–Fe  3.01–3.08     36            6.461           0.350
Fe–Fe  5.22–5.34     36            -1.759          0.388
Fe–Fe  5.49–5.65     16            -0.060          0.432
Fe–Fe  5.73–5.73     2             not determined
Fe–Fe  6.02–6.13     36            -0.312          0.264
Fe–Fe  6.26–6.44     14            -0.010          0.329
Fe–Fe  6.47–6.48     4             not determined
Fe–Fe  6.94–7.11     32            not determined
Fe–Fe  7.17–7.24     4             not determined
Fe–Fe  7.96–8.15     78            not determined
Fe–Fe  8.17–8.35     26            not determined
Fe–Fe  8.39–8.39     4             not determined
Fe–Fe  8.71–8.90     16            not determined
Fe–Fe  8.94–9.11     26            not determined
Fe–Fe  9.15–9.31     38            not determined
Fe–Fe  9.37–9.50     12            not determined
Fe–Fe  9.64–9.79     3             not determined
Fe–Fe  9.85–9.96     11            not determined

Classical Monte Carlo on the fitted couplings, without anisotropy, polymorph S47. Those that aren't determined keep the damped fit's own values. The order parameter m is the root of the spins' share in their strongest wavevector, and the other columns are the largest cell's. χ is from the net moment's mean square with nothing subtracted, so in a cell with a net moment it grows with the cell
T (K)  m, 480 spins  m, 672 spins  m, 3840 spins  C (k_B a spin)  χ (μB/T a spin)  net moment / saturation  wavevector
5.75   0.791         0.867         0.582          0.86            0.642            0.015                    0 0 0
7.63   0.822         0.810         0.585          0.90            0.658            0.017                    0 0.5 0
10     0.761         0.734         0.544          1.04            0.75             0.022                    0 0.5 0
12.5   0.694         0.656         0.517          1.00            0.642            0.022                    0 0.25 0
16.6   0.643         0.645         0.477          0.93            0.65             0.026                    0 0.5 0
20.6   0.654         0.640         0.467          1.17            0.651            0.029                    0 0.5 0
27.3   0.544         0.492         0.381          1.25            0.857            0.037                    0 0.25 0
36.2   0.424         0.368         0.204          1.08            0.9              0.045                    0 0.5 0.25
48     0.355         0.325         0.162          1.39            0.474            0.037                    0 0 0.25
59.4   0.335         0.301         0.144          0.86            0.316            0.034                    0 0.25 0.25
77     0.315         0.276         0.129          0.61            0.185            0.030                    0 0.25 0.5
97.5   0.301         0.261         0.120          0.57            0.121            0.027                    0 0.25 0.25

Peaks in that Monte Carlo, polymorph S47
spins  peak of m's variance (K)  maximum of smoothed C (K)  its height (k_B a spin)
480    15.24                     27.3                       1.20
672    15.35                     38.9                       1.34
3840   18.88                     44.8                       1.39
peak of m's variance for 8 sets of couplings drawn from the fit's errors, each cooled through half as many temperatures, 480 spins (K): 33.18, 6.9, 10.08, 42.51, 25.89, 16.9, 16.29, 48.3
their standard deviation (K): 15.16
m at the lowest temperature (2 K), from the smallest cell to the largest: 0.784, 0.898, 0.687
the largest cell's strongest wavevector at the 25 temperatures below the peak: 0 0.5 0 at 9; 0 0.25 0 at 8; 0 0 0 at 8
its highest m there: 0.708

The lowest order after its own relaxation in r²SCAN+U+D4, polymorph S47
state         atoms  volume (Å³ an atom)  space group  E (eV)         gap (eV)  moments (μB)
lowest order  60     11.911               Cm           -164912.83989  0.0       O |m| 0.25 to 0.30 Fe |m| 3.94 to 4.06



Our DFT code, the lowest of the runs with spin–orbit coupling, polymorph S47. Fully relativistic potentials give this energy a zero of its own
Magnetization: |M| = 0.0035 μB,  M = (+0.0007, -0.0000, -0.0034) μB
E sigma→0 (E₀):  -164871.352053 eV
--- Hubbard shell moments (per corrected site; Tr N in electrons; μ in μ_B) ---
  shell 0 (Fe): Tr N=5.7198  μ_S=(+4.2422, -0.0000, +0.0000)  μ_L=(+0.0134, -0.0000, +0.0000)  μ=(+4.2557, -0.0000, +0.0000)
  shell 1 (Fe): Tr N=5.7273  μ_S=(-4.2330, -0.0000, -0.0000)  μ_L=(-0.0146, -0.0000, -0.0004)  μ=(-4.2476, -0.0000, -0.0004)
  shell 2 (Fe): Tr N=5.7226  μ_S=(+4.2397, +0.0000, +0.0000)  μ_L=(+0.0131, +0.0000, +0.0002)  μ=(+4.2527, +0.0000, +0.0002)
  shell 3 (Fe): Tr N=5.8252  μ_S=(-4.1423, -0.0000, +0.0001)  μ_L=(-0.0215, +0.0000, +0.0080)  μ=(-4.1638, +0.0000, +0.0081)
  shell 4 (Fe): Tr N=5.7247  μ_S=(+4.2358, -0.0000, +0.0000)  μ_L=(+0.0138, -0.0000, +0.0008)  μ=(+4.2496, -0.0000, +0.0009)
  (the other shells' lines are left out)

On the structure relaxed in HSE06+D4, polymorph S47 (60 atoms, Cm, 11.777 Å³ an atom). The gaps are between the points of a coarse k-mesh, and so are upper limits
method and order          E (eV)         gap (eV)  net moment (μB)  moments (μB)
HSE06+D4, lowest order    -164700.95951  0.0       0.5              O |m| 0.04 to 0.19 Fe |m| 0.99 to 4.02
HSE06+D4, parallel spins  -164714.67699  0.0       59.5             O |m| 0.26 to 0.33 Fe |m| 3.93 to 4.05
runs in which some moments turned over or changed size, to under a third, and which so ended in another state than they started in: the first row
runs in which an ion fell to a lower spin than it had in that relaxation, so that their energies don't compare spin orders: the first row

The lowest order's own cell after that relaxation, and its moments over 0.3 μB, polymorph S47
a =  -0.0002  -3.0141  -0.0000  (Å; length 3.014)
b = -15.4920   1.5062  -0.0003  (Å; length 15.565)
c =   4.1356   0.0001 -15.1322  (Å; length 15.687)
element  fractional position   moment (μB)
O        0.4603 0.9217 0.6708  +0.32
O        0.0672 0.1357 0.6691  -0.31
O        0.8889 0.7788 0.6946  +0.31
O        0.9650 0.9312 0.8394  +0.32
O        0.0734 0.1481 0.3435  -0.32
O        0.3962 0.7933 0.8639  +0.33
O        0.9607 0.9226 0.5078  +0.32
O        0.5713 0.1439 0.5061  -0.31
O        0.9684 0.9380 0.1785  +0.32
O        0.5740 0.1493 0.1758  -0.30
O        0.3980 0.7971 0.1955  +0.31
O        0.4658 0.9328 0.3456  +0.31
O        0.5670 0.1351 0.8379  -0.32
O        0.1362 0.2739 0.8175  -0.30
O        0.4680 0.9373 0.0105  +0.32
O        0.0713 0.1439 0.0098  -0.32
O        0.8975 0.7961 0.0294  +0.31
Fe       0.9235 0.8481 0.5991  +4.05
Fe       0.1058 0.2129 0.5821  -4.03
Fe       0.4275 0.8561 0.7685  +4.01
Fe       0.1088 0.2190 0.2513  -3.93
Fe       0.9315 0.8640 0.9368  +4.03
Fe       0.6091 0.2195 0.4174  -4.05
Fe       0.4315 0.8640 0.1018  +4.02
Fe       0.6082 0.2178 0.0817  -4.03
Fe       0.9316 0.8643 0.2678  +4.02
Fe       0.6023 0.2060 0.7465  -4.01
Fe       0.4264 0.8539 0.4327  +4.04
Fe       0.1043 0.2100 0.9129  -4.01

Our DFT code, HSE06+D4, polymorph S47: the lowest order once more, with slower mixing, since none of the final hybrid runs ended in it. It is on the structure that r²SCAN+U+D4 relaxed, at 500 eV and on a 4×1×1 k-mesh
Crystal: 60 atoms, lattice volume = 714.633 Å³
Magnetization: 0.5000 μB (336.2500 up, 335.7500 down)
Absolute magnetization: 60.1664 μB (∫|ρ↑−ρ↓|, with the PAW one-centre terms)
E sigma→0 (E₀):  -164714.548907 eV
gap on that mesh (eV): 0.000
element  moment in r²SCAN+U (μB)  in HSE06 (μB)
O        +0.29                    +0.32
O        -0.28                    -0.31
O        +0.28                    +0.31
O        +0.29                    +0.32
O        -0.29                    -0.32
O        +0.30                    +0.33
O        +0.29                    +0.32
O        -0.29                    -0.32
O        +0.29                    +0.32
O        -0.28                    -0.30
O        +0.27                    +0.31
O        +0.28                    +0.31
O        -0.29                    -0.32
O        +0.28                    +0.31
O        -0.29                    -0.32
O        +0.28                    +0.31
Fe       +4.07                    +4.06
Fe       -4.05                    -4.04
Fe       +4.03                    +4.03
Fe       -3.94                    -3.93
Fe       +4.05                    +4.05
Fe       -4.06                    -4.05
Fe       +4.04                    +4.04
Fe       -4.05                    -4.04
Fe       +4.02                    +4.02
Fe       -4.03                    -4.02
Fe       +4.05                    +4.04
Fe       -4.03                    -4.03
this energy is below that of the earlier row "HSE06+D4, lowest order", so that run had converged to an excited state, and isn't the hybrid's ground state

### Limits

An order is the lowest only among the collinear ones that were tried, and on the one state of the open shells that they started from. Any temperature is for classical spins with fitted couplings. For an open f shell that isn't half filled, those leave out the shell's large anisotropy, and the temperature is no prediction.

## Charges and bonding of NaFeCuO2 in polymorph S47

It is one ordered structure, in space group Cm.

Bader's analysis divides space at the surfaces across which the electron density has no gradient, so that each nucleus has a basin. The basins were found in the density of all electrons, rebuilt from the projector-augmented waves, with the weights of Yu and Trinkle in critic2. The smooth valence density was then added up in them, since a grid can't resolve the cusps at the nuclei.

The cell has 60 atoms, and these vectors in Å, which fix the axes x, y and z and all fractional coordinates: a₁ = (0.0000, -3.0133, 0.0000); a₂ = (-15.3668, 1.5067, 0.0000); a₃ = (4.1015, 0.0000, -15.1874). The density is that of r²SCAN+rVV10 in VASP at 600 eV, on an 11×3×3 mesh of k-points, and is tabulated on a grid of 54×270×270 points. A Hubbard U − J of 2.7 eV on the d shell of Fe is added, as calculated in VASP for this composition, chosen within the range tried to match HSE06's moment, and the structure is kept as it was relaxed, without a U and with the relaxation's own spins. That relaxation ended with no gap. The spins are in the lowest collinear order that was found for a cell of 60 atoms, with opposed sublattices.

```
       N       E                     dE             d eps       ncg     rms          rms(c)
DAV:   1     0.172843430505E+05    0.17284E+05   -0.22712E+05 74696   0.382E+03
DAV:   2     0.514745160529E+04   -0.12137E+05   -0.11217E+05 78024   0.140E+03
DAV:   3     0.747683181789E+03   -0.43998E+04   -0.42057E+04113312   0.102E+03
DAV:   4    -0.336621620856E+03   -0.10843E+04   -0.98515E+03128584   0.627E+02
DAV:   5    -0.658296971107E+03   -0.32168E+03   -0.29040E+03130536   0.441E+02
DAV:   6    -0.770424059822E+03   -0.11213E+03   -0.10762E+03132736   0.259E+02    0.831E+01
DAV:   7    -0.548831954674E+03    0.22159E+03   -0.65381E+02129152   0.301E+02    0.440E+01
DAV:   8    -0.545146834674E+03    0.36851E+01   -0.21676E+02132784   0.156E+02    0.322E+01
DAV:   9    -0.547088961342E+03   -0.19421E+01   -0.83046E+01131712   0.824E+01    0.294E+01
DAV:  10    -0.548686265952E+03   -0.15973E+01   -0.30229E+01131616   0.418E+01    0.243E+01
DAV:  11    -0.549500055152E+03   -0.81379E+00   -0.97805E+00125040   0.303E+01    0.204E+01
DAV:  12    -0.549885392368E+03   -0.38534E+00   -0.44248E+00119744   0.250E+01    0.110E+01
DAV:  13    -0.550218566383E+03   -0.33317E+00   -0.29214E+00126016   0.157E+01    0.523E+00
DAV:  14    -0.550307380043E+03   -0.88814E-01   -0.98291E-01126000   0.117E+01    0.363E+00
DAV:  15    -0.550344362636E+03   -0.36983E-01   -0.32451E-01130472   0.610E+00    0.229E+00
DAV:  16    -0.550327811855E+03    0.16551E-01   -0.14934E-01125552   0.614E+00    0.134E+00
DAV:  17    -0.550328104135E+03   -0.29228E-03   -0.10901E-01124656   0.310E+00    0.114E+00
DAV:  18    -0.550326424524E+03    0.16796E-02   -0.34802E-02124608   0.299E+00    0.673E-01
DAV:  19    -0.550325488933E+03    0.93559E-03   -0.20524E-02123728   0.123E+00    0.465E-01
DAV:  20    -0.550324952089E+03    0.53684E-03   -0.67385E-03119696   0.104E+00    0.270E-01
DAV:  21    -0.550324896257E+03    0.55832E-04   -0.43063E-03120216   0.655E-01    0.142E-01
DAV:  22    -0.550325061354E+03   -0.16510E-03   -0.13092E-03116632   0.350E-01    0.117E-01
DAV:  23    -0.550325155877E+03   -0.94523E-04   -0.40562E-04 97424   0.224E-01    0.920E-02
DAV:  24    -0.550325118125E+03    0.37752E-04   -0.35751E-04100488   0.256E-01    0.674E-02
DAV:  25    -0.550325243582E+03   -0.12546E-03   -0.21366E-04 95560   0.115E-01    0.476E-02
DAV:  26    -0.550325223964E+03    0.19618E-04   -0.24798E-05 50504   0.760E-02    0.280E-02
DAV:  27    -0.550325242734E+03   -0.18770E-04   -0.17259E-05 50608   0.819E-02    0.183E-02
DAV:  28    -0.550325233191E+03    0.95429E-05   -0.14665E-05 46424   0.488E-02
   1 F= -.55032523E+03 E0= -.55029610E+03  d E =-.582644E-01  mag=     0.3879
```

This is critic2's table, with the atoms in order of atomic number. Volumes are in bohr³, each of 0.14818 Å³. The last column has the valence electrons in each basin, and the columns cp, ncp and mult, which label the sites, aren't used. Nor are Pop and Lap, the sums of the whole density and its Laplacian, which the cusps spoil.

```
* Integrated atomic properties
# Integrable properties 1 to 4
# Id   cp   ncp   Name  Z   mult     Volume            Pop             Lap          electrons
  1    1    1      O    8   --   9.01549751E+01  9.36697664E+00  4.07215663E-02  7.36694081E+00
  2    2    2      O    8   --   9.02310336E+01  9.35243061E+00  6.12885692E-02  7.37385803E+00
  3    3    3      O    8   --   7.89750869E+01  9.31885638E+00 -2.47597921E-04  7.29888405E+00
  4    4    4      O    8   --   9.73038143E+01  9.40051004E+00  1.15366705E+00  7.39962849E+00
  5    5    5      O    8   --   8.94805284E+01  9.37039171E+00 -6.24757981E-01  7.36606218E+00
  6    6    6      O    8   --   9.00165726E+01  9.36312219E+00 -1.96730312E+00  7.36916469E+00
  7    7    7      O    8   --   9.27153090E+01  9.45259390E+00 -1.49236531E-01  7.41764480E+00
  8    8    8      O    8   --   8.99029171E+01  9.34325028E+00 -8.53319468E-01  7.34450002E+00
  9    9    9      O    8   --   9.05010161E+01  9.40305155E+00 -1.30460547E+00  7.36667905E+00
  10   10   10     O    8   --   9.01307631E+01  9.35952262E+00 -8.83313929E-01  7.37001131E+00
  11   11   11     O    8   --   9.56298598E+01  9.50365268E+00  7.94985290E-01  7.40982441E+00
  12   12   12     O    8   --   1.02189933E+02  9.42801212E+00  2.24342502E-01  7.41002721E+00
  13   13   13     O    8   --   9.00938846E+01  9.35026324E+00 -5.00284165E-01  7.37140848E+00
  14   14   14     O    8   --   9.02847457E+01  9.42133267E+00 -3.49704446E-01  7.37200234E+00
  15   15   15     O    8   --   8.12932267E+01  9.35590426E+00  4.04424615E-03  7.34488696E+00
  16   16   16     O    8   --   7.46363706E+01  9.24754891E+00 -1.19245530E-01  7.26098931E+00
  17   17   17     O    8   --   9.04266110E+01  9.36908937E+00  5.33733632E-01  7.37135726E+00
  18   18   18     O    8   --   8.95305193E+01  9.36554775E+00  7.04293894E-01  7.36865792E+00
  19   19   19     O    8   --   7.40798876E+01  9.22889496E+00 -2.08316476E+00  7.25497548E+00
  20   20   20     O    8   --   8.07882879E+01  9.31225055E+00 -1.08552630E-01  7.30280843E+00
  21   21   21     O    8   --   8.97852132E+01  9.37004873E+00  1.89666445E-01  7.37142755E+00
  22   22   22     O    8   --   8.98049857E+01  9.36551898E+00 -2.50713284E-01  7.36553604E+00
  23   23   23     O    8   --   7.54107447E+01  9.24833285E+00 -2.20856971E+00  7.25851613E+00
  24   24   24     O    8   --   8.03519325E+01  9.26041349E+00  9.44071673E-01  7.26321554E+00
  25   25   25     Na   11  --   5.02731220E+01  1.00916318E+01  3.88034225E-01  6.15142913E+00
  26   26   26     Na   11  --   7.75429276E+01  1.03136820E+01 -1.00334871E-01  6.20967588E+00
  27   27   27     Na   11  --   5.54370277E+01  1.01108985E+01  8.57199803E-01  6.21305739E+00
  28   28   28     Na   11  --   5.07897926E+01  1.05388811E+01  1.41020082E+00  6.15048359E+00
  29   29   29     Na   11  --   5.87722360E+01  1.01356182E+01 -2.01460185E+00  6.18955241E+00
  30   30   30     Na   11  --   1.58167496E+02  1.06010698E+01 -2.37217689E-01  6.52655984E+00
  31   31   31     Na   11  --   5.09080418E+01  1.02563345E+01  3.97491326E-01  6.15013322E+00
  32   32   32     Na   11  --   6.83604429E+01  1.01535465E+01 -1.68017899E+00  6.20872863E+00
  33   33   33     Na   11  --   4.98921053E+01  1.01305925E+01  1.78153501E-01  6.15211242E+00
  34   34   34     Na   11  --   4.95357453E+01  1.03028971E+01 -9.31638382E-01  6.15224955E+00
  35   35   35     Na   11  --   5.00478945E+01  1.00816755E+01 -1.56757908E-01  6.15131463E+00
  36   36   36     Na   11  --   7.01286797E+01  1.01370406E+01 -4.84546968E-01  6.19272167E+00
  37   37   37     Fe   26  --   5.30609481E+01  2.54557538E+01 -2.00901453E-01  1.41319406E+01
  38   38   38     Fe   26  --   5.24795732E+01  2.36028131E+01 -4.46621284E-01  1.41411582E+01
  39   39   39     Fe   26  --   5.21258650E+01  2.63848789E+01  5.69143162E-01  1.41224091E+01
  40   40   40     Fe   26  --   5.45809356E+01  2.55301267E+01  2.21508023E+00  1.42064820E+01
  41   41   41     Fe   26  --   5.18981516E+01  2.41442483E+01  1.35941148E+00  1.41149906E+01
  42   42   42     Fe   26  --   5.28755561E+01  2.38808513E+01 -1.28617882E-03  1.41540371E+01
  43   43   43     Fe   26  --   5.16096409E+01  2.33833577E+01  2.21280699E-01  1.41189960E+01
  44   44   44     Fe   26  --   5.23169906E+01  2.34623832E+01  2.05393394E-01  1.41260863E+01
  45   45   45     Fe   26  --   5.18050353E+01  2.32105981E+01  7.69684277E-01  1.41338061E+01
  46   46   46     Fe   26  --   5.15789572E+01  2.34291622E+01  9.58153900E-02  1.41331484E+01
  47   47   47     Fe   26  --   5.30514757E+01  2.43059672E+01 -1.20848493E+00  1.41349606E+01
  48   48   48     Fe   26  --   5.15896961E+01  2.35902205E+01  1.99753632E+00  1.41211634E+01
  49   49   49     Cu   29  --   8.77450066E+01  2.94958614E+01  1.50058813E+00  1.07825877E+01
  50   50   50     Cu   29  --   1.99533297E+02  2.94300624E+01  2.72929981E+00  1.15545059E+01
  51   51   51     Cu   29  --   9.81913853E+01  3.06815755E+01  3.76557728E-01  1.07513055E+01
  52   52   52     Cu   29  --   9.41521460E+01  2.91637995E+01  3.27399323E+00  1.10586179E+01
  53   53   53     Cu   29  --   7.79933291E+01  2.91882527E+01  2.03424574E+00  1.07485891E+01
  54   54   54     Cu   29  --   7.68492851E+01  2.78802703E+01  6.60650540E-01  1.09938029E+01
  55   55   55     Cu   29  --   8.67108858E+01  2.89389806E+01 -1.96956397E+00  1.08224257E+01
  56   56   56     Cu   29  --   8.96479352E+01  2.85215969E+01  3.44439248E-01  1.07696691E+01
  57   57   57     Cu   29  --   7.69473975E+01  2.84809425E+01 -1.02457051E+00  1.09931293E+01
  58   58   58     Cu   29  --   7.54038964E+01  3.12983659E+01 -2.10885830E+00  1.07630680E+01
  59   59   59     Cu   29  --   1.84094206E+02  2.93376692E+01 -2.05310309E+00  1.15021753E+01
  60   60   60     Cu   29  --   7.59506733E+01  3.15327718E+01 -2.13328910E-01  1.07739191E+01
------------------------------------------------------------------------------------------------
  Sum                            4.74576600E+03  9.91741894E+02 -6.63480382E-12  5.51999999E+02
```

critic2 took 10.9 s, reading the grids included, with 16 threads (AMD EPYC).

The basins hold 552.000 of the cell's 552 valence electrons, and fill 703.25 of its 703.25 Å³. An atom's charge is the valence count that the calculation gives it, less the electrons N in its basin. Its radius is that of a sphere of the basin's volume.

The moments are sums of VASP's spin density in soft-edged spheres round the atoms, as large as can be without overlapping (radii O 0.86 Å, Fe 0.91 Å). They miss the spin between the spheres, so they can lie below VASP's projected moments.

| Site | Atoms | Fractional position | Valence | N | Charge (e) | Volume (Å³) | Radius (Å) | Moment in a sphere (μB) |
| --- | --- | --- | --- | --- | --- | --- | --- | --- |
| Na1 | 1 | 0.521 0.042 0.261 | 7 | 6.151 | +0.849 | 7.45 | 1.21 | 0.00 |
| Na2 | 1 | 0.337 0.674 0.623 | 7 | 6.210 | +0.790 | 11.49 | 1.40 | 0.00 |
| Na3 | 1 | 0.695 0.391 0.242 | 7 | 6.213 | +0.787 | 8.21 | 1.25 | 0.00 |
| Na4 | 1 | 0.019 0.037 0.426 | 7 | 6.151 | +0.849 | 7.53 | 1.22 | 0.00 |
| Na5 | 1 | 0.844 0.688 0.811 | 7 | 6.190 | +0.810 | 8.71 | 1.28 | 0.00 |
| Na6 | 1 | 0.198 0.396 0.407 | 7 | 6.527 | +0.473 | 23.44 | 1.78 | 0.00 |
| Na7 | 1 | 0.515 0.029 0.588 | 7 | 6.150 | +0.850 | 7.54 | 1.22 | 0.00 |
| Na8 | 1 | 0.697 0.394 0.579 | 7 | 6.209 | +0.791 | 10.13 | 1.34 | 0.00 |
| Na9 | 1 | 0.015 0.030 0.754 | 7 | 6.152 | +0.848 | 7.39 | 1.21 | 0.00 |
| Na10 | 1 | 0.518 0.037 0.925 | 7 | 6.152 | +0.848 | 7.34 | 1.21 | 0.00 |
| Na11 | 1 | 0.021 0.043 0.094 | 7 | 6.151 | +0.849 | 7.42 | 1.21 | 0.00 |
| Na12 | 1 | 0.836 0.673 0.435 | 7 | 6.193 | +0.807 | 10.39 | 1.35 | 0.00 |
| Fe1 | 1 | 0.924 0.847 0.600 | 16 | 14.132 | +1.868 | 7.86 | 1.23 | +4.03 |
| Fe2 | 1 | 0.106 0.213 0.581 | 16 | 14.141 | +1.859 | 7.78 | 1.23 | -4.00 |
| Fe3 | 1 | 0.428 0.856 0.770 | 16 | 14.122 | +1.878 | 7.72 | 1.23 | +4.03 |
| Fe4 | 1 | 0.110 0.219 0.251 | 16 | 14.207 | +1.793 | 8.09 | 1.25 | -3.94 |
| Fe5 | 1 | 0.932 0.863 0.938 | 16 | 14.115 | +1.885 | 7.69 | 1.22 | +4.03 |
| Fe6 | 1 | 0.610 0.220 0.418 | 16 | 14.154 | +1.846 | 7.84 | 1.23 | -4.00 |
| Fe7 | 1 | 0.432 0.865 0.103 | 16 | 14.119 | +1.881 | 7.65 | 1.22 | +4.02 |
| Fe8 | 1 | 0.610 0.220 0.080 | 16 | 14.126 | +1.874 | 7.75 | 1.23 | -4.01 |
| Fe9 | 1 | 0.932 0.865 0.269 | 16 | 14.134 | +1.866 | 7.68 | 1.22 | +4.01 |
| Fe10 | 1 | 0.603 0.205 0.745 | 16 | 14.133 | +1.867 | 7.64 | 1.22 | -4.01 |
| Fe11 | 1 | 0.427 0.853 0.433 | 16 | 14.135 | +1.865 | 7.86 | 1.23 | +4.01 |
| Fe12 | 1 | 0.105 0.210 0.911 | 16 | 14.121 | +1.879 | 7.64 | 1.22 | -4.01 |
| Cu1 | 1 | 0.698 0.396 0.744 | 11 | 10.783 | +0.217 | 13.00 | 1.46 | -0.03 |
| Cu2 | 1 | 0.259 0.518 0.753 | 11 | 11.555 | -0.555 | 29.57 | 1.92 | 0.00 |
| Cu3 | 1 | 0.833 0.666 0.007 | 11 | 10.751 | +0.249 | 14.55 | 1.51 | +0.03 |
| Cu4 | 1 | 0.765 0.529 0.879 | 11 | 11.059 | -0.059 | 13.95 | 1.49 | +0.01 |
| Cu5 | 1 | 0.335 0.669 0.137 | 11 | 10.749 | +0.251 | 11.56 | 1.40 | +0.03 |
| Cu6 | 1 | 0.269 0.539 0.003 | 11 | 10.994 | +0.006 | 11.39 | 1.40 | 0.00 |
| Cu7 | 1 | 0.206 0.411 0.110 | 11 | 10.822 | +0.178 | 12.85 | 1.45 | -0.01 |
| Cu8 | 1 | 0.838 0.675 0.263 | 11 | 10.770 | +0.230 | 13.28 | 1.47 | +0.03 |
| Cu9 | 1 | 0.771 0.541 0.127 | 11 | 10.993 | +0.007 | 11.40 | 1.40 | 0.00 |
| Cu10 | 1 | 0.202 0.403 0.866 | 11 | 10.763 | +0.237 | 11.17 | 1.39 | -0.02 |
| Cu11 | 1 | 0.276 0.552 0.250 | 11 | 11.502 | -0.502 | 27.28 | 1.87 | 0.00 |
| Cu12 | 1 | 0.705 0.411 0.990 | 11 | 10.774 | +0.226 | 11.25 | 1.39 | -0.03 |
| O1 | 1 | 0.461 0.922 0.672 | 6 | 7.367 | -1.367 | 13.36 | 1.47 | +0.30 |
| O2 | 1 | 0.067 0.134 0.669 | 6 | 7.374 | -1.374 | 13.37 | 1.47 | -0.29 |
| O3 | 1 | 0.642 0.285 0.655 | 6 | 7.299 | -1.299 | 11.70 | 1.41 | -0.26 |
| O4 | 1 | 0.888 0.776 0.697 | 6 | 7.400 | -1.400 | 14.42 | 1.51 | +0.28 |
| O5 | 1 | 0.966 0.932 0.841 | 6 | 7.366 | -1.366 | 13.26 | 1.47 | +0.30 |
| O6 | 1 | 0.074 0.147 0.343 | 6 | 7.369 | -1.369 | 13.34 | 1.47 | -0.30 |
| O7 | 1 | 0.649 0.297 0.327 | 6 | 7.418 | -1.418 | 13.74 | 1.49 | -0.25 |
| O8 | 1 | 0.396 0.792 0.866 | 6 | 7.345 | -1.345 | 13.32 | 1.47 | +0.32 |
| O9 | 1 | 0.961 0.922 0.508 | 6 | 7.367 | -1.367 | 13.41 | 1.47 | +0.29 |
| O10 | 1 | 0.571 0.143 0.506 | 6 | 7.370 | -1.370 | 13.36 | 1.47 | -0.29 |
| O11 | 1 | 0.148 0.296 0.493 | 6 | 7.410 | -1.410 | 14.17 | 1.50 | -0.27 |
| O12 | 1 | 0.385 0.770 0.525 | 6 | 7.410 | -1.410 | 15.14 | 1.53 | +0.28 |
| O13 | 1 | 0.970 0.939 0.179 | 6 | 7.371 | -1.371 | 13.35 | 1.47 | +0.29 |
| O14 | 1 | 0.576 0.151 0.177 | 6 | 7.372 | -1.372 | 13.38 | 1.47 | -0.28 |
| O15 | 1 | 0.150 0.299 0.153 | 6 | 7.345 | -1.345 | 12.05 | 1.42 | -0.24 |
| O16 | 1 | 0.397 0.795 0.196 | 6 | 7.261 | -1.261 | 11.06 | 1.38 | +0.28 |
| O17 | 1 | 0.467 0.934 0.346 | 6 | 7.371 | -1.371 | 13.40 | 1.47 | +0.29 |
| O18 | 1 | 0.567 0.134 0.838 | 6 | 7.369 | -1.369 | 13.27 | 1.47 | -0.29 |
| O19 | 1 | 0.138 0.276 0.816 | 6 | 7.255 | -1.255 | 10.98 | 1.38 | -0.28 |
| O20 | 1 | 0.891 0.783 0.359 | 6 | 7.303 | -1.303 | 11.97 | 1.42 | +0.26 |
| O21 | 1 | 0.469 0.938 0.012 | 6 | 7.371 | -1.371 | 13.30 | 1.47 | +0.29 |
| O22 | 1 | 0.072 0.144 0.009 | 6 | 7.365 | -1.365 | 13.31 | 1.47 | -0.30 |
| O23 | 1 | 0.642 0.284 0.982 | 6 | 7.258 | -1.258 | 11.17 | 1.39 | -0.28 |
| O24 | 1 | 0.896 0.793 0.031 | 6 | 7.263 | -1.263 | 11.91 | 1.42 | +0.29 |

For an error bar the charges were found again in r²SCAN+U with lighter settings: 500 eV, a 3×1×1 mesh, a grid of 48×216×216 points and no rVV10.

```
* Integrated atomic properties
# Integrable properties 1 to 4
# Id   cp   ncp   Name  Z   mult     Volume            Pop             Lap          electrons
  1    1    1      O    8   --   8.99773190E+01  9.52442230E+00 -1.93060743E-01  7.36584957E+00
  2    2    2      O    8   --   9.00430715E+01  9.35935789E+00  1.09683796E-01  7.37242149E+00
  3    3    3      O    8   --   7.86842472E+01  9.25343046E+00  8.56331697E-01  7.29812043E+00
  4    4    4      O    8   --   9.70769235E+01  9.35317643E+00 -4.43488573E-01  7.40222703E+00
  5    5    5      O    8   --   8.93135735E+01  9.32388670E+00 -3.95247206E-02  7.36507987E+00
  6    6    6      O    8   --   8.98631060E+01  9.37856676E+00 -2.92840365E-01  7.36834377E+00
  7    7    7      O    8   --   9.30702750E+01  9.40056872E+00 -3.41535648E-01  7.42281691E+00
  8    8    8      O    8   --   8.99173510E+01  9.62144034E+00  1.36821472E-01  7.34519283E+00
  9    9    9      O    8   --   9.03493704E+01  9.38152005E+00 -1.98747823E-01  7.36657365E+00
  10   10   10     O    8   --   8.99850922E+01  9.34796919E+00 -6.86466019E-01  7.37002469E+00
  11   11   11     O    8   --   9.61026308E+01  9.40887059E+00 -5.80653218E-02  7.41747046E+00
  12   12   12     O    8   --   1.03114109E+02  9.37714857E+00  3.78730402E-01  7.41639127E+00
  13   13   13     O    8   --   8.99310419E+01  9.35148615E+00  2.33791478E-01  7.37115546E+00
  14   14   14     O    8   --   9.00363705E+01  9.33612939E+00  1.22678044E-01  7.37069537E+00
  15   15   15     O    8   --   8.12497315E+01  9.34848919E+00 -9.57587333E-01  7.34667597E+00
  16   16   16     O    8   --   7.43517110E+01  9.22550170E+00 -3.23818760E-01  7.25769358E+00
  17   17   17     O    8   --   9.02650701E+01  9.34276137E+00 -2.68505220E-01  7.37023549E+00
  18   18   18     O    8   --   8.93385514E+01  9.47327944E+00 -3.44795348E-01  7.36727444E+00
  19   19   19     O    8   --   7.37633663E+01  9.20908500E+00 -6.75226532E-01  7.25108483E+00
  20   20   20     O    8   --   8.04446498E+01  9.28827784E+00  3.18045088E-01  7.30321829E+00
  21   21   21     O    8   --   8.96166047E+01  9.32177097E+00 -7.06520097E-01  7.37077793E+00
  22   22   22     O    8   --   8.96037954E+01  9.39255080E+00 -4.57701128E-01  7.36374409E+00
  23   23   23     O    8   --   7.50852126E+01  9.28611202E+00 -5.61611498E-01  7.25543282E+00
  24   24   24     O    8   --   8.01132257E+01  9.24041259E+00 -3.45210988E-01  7.26159397E+00
  25   25   25     Na   11  --   5.02634897E+01  1.01826265E+01  4.18901004E-01  6.15079025E+00
  26   26   26     Na   11  --   7.90861071E+01  1.00729135E+01  2.00501404E-02  6.20529795E+00
  27   27   27     Na   11  --   5.56039862E+01  1.00672693E+01  1.96285029E-02  6.21352046E+00
  28   28   28     Na   11  --   5.07891077E+01  1.07687840E+01  4.93326119E-01  6.14969124E+00
  29   29   29     Na   11  --   5.85387740E+01  1.00789797E+01 -2.21521888E-01  6.18956781E+00
  30   30   30     Na   11  --   9.48565122E+01  1.01704821E+01  4.58145839E-01  6.27560432E+00
  31   31   31     Na   11  --   5.08961380E+01  1.01498187E+01  2.61424364E-01  6.14943894E+00
  32   32   32     Na   11  --   7.07510830E+01  1.03095526E+01  2.81155476E-02  6.21362397E+00
  33   33   33     Na   11  --   4.98764484E+01  1.00631695E+01 -4.07467591E-02  6.15139007E+00
  34   34   34     Na   11  --   4.95264797E+01  1.04815562E+01  1.01547707E+00  6.15161135E+00
  35   35   35     Na   11  --   5.00056708E+01  1.01145230E+01 -9.17418350E-02  6.15030778E+00
  36   36   36     Na   11  --   7.10258278E+01  1.02091364E+01 -1.71947788E+00  6.18934752E+00
  37   37   37     Fe   26  --   5.35117289E+01  2.32082418E+01  1.31254145E-01  1.41410678E+01
  38   38   38     Fe   26  --   5.29134486E+01  2.34961877E+01  1.85063894E-01  1.41464595E+01
  39   39   39     Fe   26  --   5.24649133E+01  2.33156955E+01  2.25556965E-01  1.41244957E+01
  40   40   40     Fe   26  --   5.47894646E+01  2.34505751E+01 -1.92496837E-01  1.42054494E+01
  41   41   41     Fe   26  --   5.22215827E+01  2.28840507E+01  2.55853136E-01  1.41187152E+01
  42   42   42     Fe   26  --   5.35094733E+01  2.33544547E+01  6.14862827E-02  1.41757381E+01
  43   43   43     Fe   26  --   5.19503465E+01  2.33656611E+01 -2.22465790E-02  1.41209415E+01
  44   44   44     Fe   26  --   5.26280875E+01  2.30968427E+01  4.62229762E-02  1.41266165E+01
  45   45   45     Fe   26  --   5.21250360E+01  2.42507128E+01 -6.83278501E-01  1.41369836E+01
  46   46   46     Fe   26  --   5.19179856E+01  2.38876254E+01 -2.10383990E-01  1.41348417E+01
  47   47   47     Fe   26  --   5.35078863E+01  2.28337147E+01  8.76052326E-02  1.41427897E+01
  48   48   48     Fe   26  --   5.19367624E+01  2.41246230E+01  5.26159584E-01  1.41255729E+01
  49   49   49     Cu   29  --   8.74764587E+01  2.73543507E+01 -5.83633276E-01  1.07696800E+01
  50   50   50     Cu   29  --   2.20182335E+02  2.87594066E+01  3.36148674E-01  1.16472268E+01
  51   51   51     Cu   29  --   9.82262068E+01  2.77378265E+01  8.04185393E-02  1.07571701E+01
  52   52   52     Cu   29  --   9.33814964E+01  2.78317212E+01  1.14587399E+00  1.10311790E+01
  53   53   53     Cu   29  --   7.82514416E+01  2.74886424E+01  1.03857985E-01  1.07594632E+01
  54   54   54     Cu   29  --   7.66876797E+01  2.77569433E+01 -1.70129041E-01  1.09758544E+01
  55   55   55     Cu   29  --   8.73699039E+01  3.02026104E+01  2.42606778E+00  1.08494709E+01
  56   56   56     Cu   29  --   8.97017383E+01  3.04836475E+01  1.60977154E+00  1.07760429E+01
  57   57   57     Cu   29  --   7.65424728E+01  2.85045823E+01  4.59163820E-01  1.09706999E+01
  58   58   58     Cu   29  --   7.58030763E+01  3.01896839E+01 -9.59485040E-01  1.07765581E+01
  59   59   59     Cu   29  --   1.96513527E+02  3.17152851E+01 -7.01409298E-01  1.15386208E+01
  60   60   60     Cu   29  --   7.62000750E+01  2.94077361E+01 -6.28897787E-01  1.07882196E+01
  61    --   --    ??   --  --   1.14838582E+00  3.68806665E-03  1.91082199E-02  3.68681821E-03
  62    --   --    ??   --  --   2.75798603E+00  8.50928920E-03 -7.00510807E-03  8.50787330E-03
  63    --   --    ??   --  --   1.75469809E+00  5.47089691E-03  2.34891278E-02  5.46967787E-03
  64    --   --    ??   --  --   5.63730561E+00  1.69938642E-02  1.27042581E-02  1.69962649E-02
  65    --   --    ??   --  --   3.90338232E+00  1.20130737E-02  1.75590887E-02  1.20123621E-02
  66    --   --    ??   --  --   5.58205880E-01  1.77459661E-03 -2.04674788E-02  1.77408781E-03
  67    --   --    ??   --  --   1.10112890E+00  3.28471196E-03  6.92103057E-02  3.28366355E-03
  68    --   --    ??   --  --   1.25477915E-01  3.69380560E-04 -2.39641774E-04  3.69349376E-04
  69    --   --    ??   --  --   6.61817293E-01  1.86675042E-03 -1.51778001E-03  1.86738576E-03
  70    --   --    ??   --  --   1.37095540E+00  3.85705380E-03 -4.04683242E-03  3.85850574E-03
  71    --   --    ??   --  --   1.19434756E+00  3.37636854E-03  1.68646694E-01  3.37722071E-03
  72    --   --    ??   --  --   1.56505386E+00  4.35483345E-03  2.30148624E-01  4.35684252E-03
  73    --   --    ??   --  --   1.58010350E-01  4.12266990E-04  3.03021144E-02  4.12597409E-04
  74    --   --    ??   --  --   5.76194670E-01  1.50524232E-03 -4.38336137E-02  1.50617647E-03
  75    --   --    ??   --  --   3.82564345E-01  9.82873667E-04 -7.94679782E-03  9.83714372E-04
  76    --   --    ??   --  --   5.41333318E-01  1.40229098E-03  8.23885423E-02  1.40319260E-03
------------------------------------------------------------------------------------------------
  Sum                            4.74576600E+03  9.75985709E+02  2.04883333E-12  5.52000009E+02
```

critic2 took 8.7 s, reading the grids included, with 16 threads (AMD EPYC).

The error bar is the size of the change in each element's mean. It covers the settings, but neither the functional nor the choice of how to divide space.

| Element | First run (e) | Lighter settings (e) | ± |
| --- | --- | --- | --- |
| Na | +0.796 | +0.817 | 0.021 |
| Fe | +1.863 | +1.858 | 0.005 |
| Cu | +0.041 | +0.030 | 0.011 |
| O | -1.350 | -1.350 | 0.000 |

Hirshfeld's rule divides space otherwise. It shares the density at each point among the atoms in proportion to their free, neutral densities, and usually gives smaller charges. Here it was applied to the smooth valence density of the first run.

```
* Integrated atomic properties
# Integrable properties 1 to 4
# Id   cp   ncp   Name  Z   mult     Volume            Pop             Lap          electrons
  1    1    1      O    8   --   5.35575363E+01  8.35364851E+00 -2.47708951E+00  6.35958178E+00
  2    2    2      O    8   --   5.35749820E+01  8.34170247E+00 -2.45869135E+00  6.36906710E+00
  3    3    3      O    8   --   4.95132583E+01  8.34844905E+00 -2.31779768E+00  6.33160077E+00
  4    4    4      O    8   --   5.58128086E+01  8.38406873E+00 -2.43672835E+00  6.38850022E+00
  5    5    5      O    8   --   5.34063038E+01  8.36213852E+00 -2.45963184E+00  6.36368552E+00
  6    6    6      O    8   --   5.34235520E+01  8.34656927E+00 -2.47547736E+00  6.35870612E+00
  7    7    7      O    8   --   5.40329580E+01  8.42517213E+00 -2.43227477E+00  6.39596517E+00
  8    8    8      O    8   --   5.43827815E+01  8.37312901E+00 -2.32619665E+00  6.38069987E+00
  9    9    9      O    8   --   5.36386805E+01  8.39035323E+00 -2.47739237E+00  6.36000609E+00
  10   10   10     O    8   --   5.34409569E+01  8.34318101E+00 -2.47638138E+00  6.35978227E+00
  11   11   11     O    8   --   5.51938884E+01  8.48283572E+00 -2.43580342E+00  6.39437037E+00
  12   12   12     O    8   --   5.70434683E+01  8.40743383E+00 -2.43413488E+00  6.39445306E+00
  13   13   13     O    8   --   5.36692245E+01  8.34553621E+00 -2.44728490E+00  6.37249524E+00
  14   14   14     O    8   --   5.33610352E+01  8.39991161E+00 -2.49142422E+00  6.35680473E+00
  15   15   15     O    8   --   5.05045194E+01  8.36238665E+00 -2.38093691E+00  6.35448035E+00
  16   16   16     O    8   --   4.79921758E+01  8.30407672E+00 -2.28579352E+00  6.32066637E+00
  17   17   17     O    8   --   5.36802093E+01  8.36037204E+00 -2.45886675E+00  6.36854888E+00
  18   18   18     O    8   --   5.34559923E+01  8.36059175E+00 -2.44461639E+00  6.36961484E+00
  19   19   19     O    8   --   4.77488100E+01  8.28921544E+00 -2.27557028E+00  6.31852895E+00
  20   20   20     O    8   --   5.02820402E+01  8.34193413E+00 -2.31915439E+00  6.33553407E+00
  21   21   21     O    8   --   5.35045594E+01  8.36226708E+00 -2.45255543E+00  6.36954937E+00
  22   22   22     O    8   --   5.35281478E+01  8.35926787E+00 -2.45533283E+00  6.36524766E+00
  23   23   23     O    8   --   4.83594133E+01  8.30641680E+00 -2.29726116E+00  6.31966597E+00
  24   24   24     O    8   --   5.01906241E+01  8.31445465E+00 -2.26916346E+00  6.32033720E+00
  25   25   25     Na   11  --   8.05260353E+01  1.07272803E+01  1.68909273E+00  6.79052426E+00
  26   26   26     Na   11  --   1.47826616E+02  1.09104639E+01  1.02995898E+00  6.80749628E+00
  27   27   27     Na   11  --   9.55555117E+01  1.07785804E+01  1.33237779E+00  6.87495432E+00
  28   28   28     Na   11  --   8.15080106E+01  1.11728777E+01  1.69270379E+00  6.78771205E+00
  29   29   29     Na   11  --   1.06739053E+02  1.08075439E+01  1.38201831E+00  6.85834959E+00
  30   30   30     Na   11  --   1.42293350E+02  1.08869266E+01  9.73520289E-01  6.81352272E+00
  31   31   31     Na   11  --   8.16857971E+01  1.08903286E+01  1.70309440E+00  6.78733923E+00
  32   32   32     Na   11  --   1.29095057E+02  1.07920922E+01  1.16426066E+00  6.84525453E+00
  33   33   33     Na   11  --   7.99680005E+01  1.07689403E+01  1.69774796E+00  6.79398713E+00
  34   34   34     Na   11  --   7.94647314E+01  1.09432198E+01  1.69459760E+00  6.79619614E+00
  35   35   35     Na   11  --   8.03978383E+01  1.07205374E+01  1.70294185E+00  6.79360050E+00
  36   36   36     Na   11  --   1.37411893E+02  1.07812021E+01  1.16512722E+00  6.83553067E+00
  37   37   37     Fe   26  --   9.73675747E+01  2.68401079E+01  3.22495629E+00  1.55018318E+01
  38   38   38     Fe   26  --   9.53352062E+01  2.49883289E+01  3.29332131E+00  1.55119406E+01
  39   39   39     Fe   26  --   9.57011293E+01  2.77778140E+01  3.23968282E+00  1.55001259E+01
  40   40   40     Fe   26  --   9.63275579E+01  2.68704551E+01  3.14781576E+00  1.55316978E+01
  41   41   41     Fe   26  --   9.61919967E+01  2.55463202E+01  3.36071014E+00  1.55020154E+01
  42   42   42     Fe   26  --   9.56295431E+01  2.52521478E+01  3.20682065E+00  1.55105919E+01
  43   43   43     Fe   26  --   9.43633512E+01  2.47969177E+01  3.40933321E+00  1.55176670E+01
  44   44   44     Fe   26  --   9.42244725E+01  2.48598738E+01  3.34323149E+00  1.55084559E+01
  45   45   45     Fe   26  --   9.31825914E+01  2.46153816E+01  3.39555696E+00  1.55228019E+01
  46   46   46     Fe   26  --   9.26822547E+01  2.48347034E+01  3.39304109E+00  1.55229057E+01
  47   47   47     Fe   26  --   9.68697021E+01  2.56909541E+01  3.29338526E+00  1.55053796E+01
  48   48   48     Fe   26  --   9.34902887E+01  2.50038644E+01  3.41287535E+00  1.55195777E+01
  49   49   49     Cu   29  --   9.10573977E+01  2.96086522E+01  2.38206048E-01  1.09024282E+01
  50   50   50     Cu   29  --   1.22975943E+02  2.89027644E+01 -4.81339855E-01  1.10319070E+01
  51   51   51     Cu   29  --   9.95211752E+01  3.08096018E+01  2.10195279E-01  1.08843816E+01
  52   52   52     Cu   29  --   9.00960367E+01  2.91087940E+01 -9.60819675E-02  1.10050857E+01
  53   53   53     Cu   29  --   8.28597981E+01  2.93516184E+01  3.11389928E-01  1.09159747E+01
  54   54   54     Cu   29  --   7.81509378E+01  2.78958136E+01  5.62902951E-02  1.10092508E+01
  55   55   55     Cu   29  --   8.83650075E+01  2.90179844E+01  2.17358665E-01  1.09086844E+01
  56   56   56     Cu   29  --   9.29241540E+01  2.86426013E+01  2.51342101E-01  1.08976778E+01
  57   57   57     Cu   29  --   7.80285199E+01  2.84871460E+01 -1.79763087E-03  1.09998377E+01
  58   58   58     Cu   29  --   8.01710600E+01  3.14549841E+01  2.82326194E-01  1.09236167E+01
  59   59   59     Cu   29  --   1.14252903E+02  2.88610099E+01 -4.15461598E-01  1.10299703E+01
  60   60   60     Cu   29  --   8.02275779E+01  3.16789495E+01  2.64960455E-01  1.09238330E+01
------------------------------------------------------------------------------------------------
  Sum                            4.74576600E+03  9.91741894E+02  9.93873372E-10  5.51999999E+02
```

critic2 took 33.6 s, reading the grids included, with 16 threads (AMD EPYC).

| Element | Valence | Mean N | Hirshfeld charge (e) | Bader charge (e) |
| --- | --- | --- | --- | --- |
| Na | 7 | 6.815 | +0.185 | +0.796 |
| Fe | 16 | 15.513 | +0.487 | +1.863 |
| Cu | 11 | 10.953 | +0.047 | +0.041 |
| O | 6 | 6.359 | -0.359 | -1.350 |

The nominal charges are oxidation states that were assumed with the composition, and not calculated, so they need not be this structure's. Against them the mean Bader charges are Na +0.80 for +1 (80%), Fe +1.86 for +2 (93%), Cu +0.04 for +1 (4%) and O -1.35 for -2 (67%).

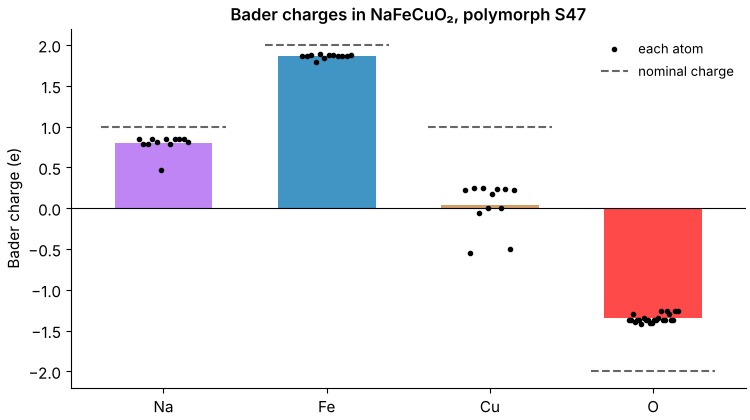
The Bader charge of each atom (dots) and each element's mean (bars), with the assumed nominal charges (dashed).

Neighbours are pairs with no third atom in the sphere that they span, and within 1.2 times either atom's nearest distance, with each distance scaled by the two covalent radii. A contact with under a fifth of the density of the densest one between the same elements is left out, as is one whose line dips twice. Along each pair's straight line the density of all electrons was interpolated, and its least value found. That lies close to the bond critical point of an unbent bond. It is low where closed shells touch, and higher where electrons are shared. Its place divides the distance into two radii.

| Pair | Distance (Å) | In the cell | Least density (e/Å³) | First radius (Å) | Second radius (Å) |
| --- | --- | --- | --- | --- | --- |
| Cu3–O24 | 1.891 | 1 | 0.714 | 0.93 | 0.96 |
| Cu10–O19 | 1.903 | 1 | 0.689 | 0.93 | 0.97 |
| Cu1–O3 | 1.905 | 1 | 0.694 | 0.93 | 0.97 |
| Cu5–O16 | 1.914 | 1 | 0.673 | 0.94 | 0.98 |
| Cu8–O20 | 1.919 | 1 | 0.666 | 0.94 | 0.98 |
| Cu12–O23 | 1.925 | 1 | 0.660 | 0.94 | 0.98 |
| Cu7–O15 | 2.010 | 1 | 0.544 | 0.98 | 1.03 |
| Fe3–O8 | 2.009 | 1 | 0.606 | 0.98 | 1.02 |
| Fe12–O19 | 2.018 | 1 | 0.582 | 0.99 | 1.03 |
| Fe4–O14 | 2.023 | 2 | 0.574 | 0.99 | 1.03 |
| Fe10–O19 | 2.023 | 2 | 0.573 | 0.99 | 1.03 |
| Fe9–O16 | 2.025 | 2 | 0.571 | 0.99 | 1.03 |
| Fe7–O16 | 2.027 | 1 | 0.568 | 0.99 | 1.03 |
| Fe5–O8 | 2.028 | 2 | 0.572 | 0.99 | 1.03 |
| Fe4–O6 | 2.029 | 1 | 0.564 | 0.99 | 1.03 |
| Fe5–O24 | 2.030 | 1 | 0.566 | 0.99 | 1.04 |
| Fe11–O9 | 2.033 | 2 | 0.566 | 1.00 | 1.04 |
| Fe7–O24 | 2.034 | 2 | 0.561 | 1.00 | 1.04 |
| Fe8–O23 | 2.035 | 1 | 0.559 | 1.00 | 1.04 |
| Fe12–O23 | 2.036 | 2 | 0.558 | 1.00 | 1.04 |
| Fe10–O18 | 2.038 | 1 | 0.561 | 1.00 | 1.04 |
| Fe2–O10 | 2.039 | 2 | 0.557 | 1.00 | 1.04 |
| Fe7–O21 | 2.042 | 1 | 0.555 | 1.00 | 1.04 |
| Fe9–O13 | 2.042 | 1 | 0.557 | 1.00 | 1.04 |
| Fe11–O20 | 2.042 | 2 | 0.548 | 1.00 | 1.04 |
| Fe2–O3 | 2.043 | 2 | 0.546 | 1.00 | 1.04 |
| Fe6–O10 | 2.045 | 1 | 0.547 | 1.00 | 1.04 |
| Fe1–O1 | 2.046 | 2 | 0.550 | 1.00 | 1.04 |
| Fe9–O17 | 2.046 | 2 | 0.550 | 1.00 | 1.04 |
| Fe8–O22 | 2.048 | 2 | 0.547 | 1.00 | 1.04 |
| Fe3–O5 | 2.049 | 2 | 0.547 | 1.00 | 1.04 |
| Fe10–O2 | 2.049 | 2 | 0.545 | 1.00 | 1.04 |
| Fe12–O22 | 2.049 | 1 | 0.546 | 1.00 | 1.04 |
| Fe3–O1 | 2.051 | 1 | 0.543 | 1.00 | 1.05 |
| Fe6–O6 | 2.054 | 2 | 0.540 | 1.01 | 1.05 |
| Fe2–O2 | 2.058 | 1 | 0.533 | 1.01 | 1.05 |
| Fe5–O21 | 2.061 | 2 | 0.532 | 1.01 | 1.05 |
| Fe12–O18 | 2.061 | 2 | 0.531 | 1.01 | 1.05 |
| Fe1–O9 | 2.069 | 1 | 0.520 | 1.01 | 1.06 |
| Fe8–O14 | 2.069 | 1 | 0.518 | 1.01 | 1.06 |
| Fe5–O5 | 2.070 | 1 | 0.521 | 1.01 | 1.06 |
| Fe7–O13 | 2.070 | 2 | 0.519 | 1.01 | 1.06 |
| Fe11–O17 | 2.071 | 1 | 0.519 | 1.01 | 1.06 |
| Fe8–O15 | 2.082 | 2 | 0.503 | 1.02 | 1.06 |
| Fe1–O12 | 2.083 | 2 | 0.507 | 1.02 | 1.06 |
| Fe6–O11 | 2.084 | 2 | 0.504 | 1.02 | 1.06 |
| Fe3–O4 | 2.087 | 2 | 0.500 | 1.02 | 1.06 |
| Fe6–O7 | 2.088 | 1 | 0.496 | 1.02 | 1.06 |
| Fe4–O7 | 2.090 | 2 | 0.491 | 1.02 | 1.07 |
| Fe10–O3 | 2.092 | 1 | 0.488 | 1.03 | 1.07 |
| Fe1–O4 | 2.096 | 1 | 0.493 | 1.03 | 1.07 |
| Fe2–O11 | 2.117 | 1 | 0.467 | 1.04 | 1.08 |
| Fe9–O20 | 2.119 | 1 | 0.458 | 1.04 | 1.08 |
| Fe11–O12 | 2.162 | 1 | 0.423 | 1.06 | 1.10 |
| Fe4–O15 | 2.215 | 1 | 0.361 | 1.06 | 1.15 |
| Cu1–Cu2 | 2.385 | 2 | 0.349 | 1.19 | 1.19 |
| Cu11–Cu8 | 2.394 | 2 | 0.343 | 1.20 | 1.20 |
| Cu1–Cu10 | 2.415 | 2 | 0.320 | 1.21 | 1.21 |
| Cu12–Cu7 | 2.417 | 2 | 0.318 | 1.21 | 1.21 |
| Cu11–Cu9 | 2.422 | 2 | 0.323 | 1.21 | 1.21 |
| Cu10–Cu4 | 2.423 | 2 | 0.329 | 1.21 | 1.21 |
| Cu10–Cu12 | 2.439 | 2 | 0.310 | 1.22 | 1.22 |
| Cu12–Cu6 | 2.439 | 2 | 0.320 | 1.22 | 1.22 |
| Cu4–Cu6 | 2.443 | 2 | 0.314 | 1.22 | 1.22 |
| Cu5–Cu9 | 2.445 | 2 | 0.318 | 1.22 | 1.22 |
| Cu2–Cu4 | 2.452 | 2 | 0.310 | 1.23 | 1.23 |
| Cu3–Cu6 | 2.455 | 2 | 0.315 | 1.23 | 1.23 |
| Cu6–Cu9 | 2.456 | 2 | 0.305 | 1.23 | 1.23 |
| Cu7–Cu9 | 2.461 | 2 | 0.313 | 1.23 | 1.23 |
| Cu5–Cu8 | 2.471 | 2 | 0.292 | 1.24 | 1.24 |
| Cu3–Cu4 | 2.501 | 1 | 0.304 | 1.25 | 1.25 |
| Cu5–Cu6 | 2.503 | 1 | 0.306 | 1.25 | 1.25 |
| Cu3–Cu5 | 2.531 | 2 | 0.265 | 1.27 | 1.27 |
| Cu1–Cu4 | 2.535 | 1 | 0.306 | 1.27 | 1.27 |
| Cu12–Cu9 | 2.536 | 1 | 0.293 | 1.27 | 1.27 |
| Cu8–Cu9 | 2.555 | 1 | 0.298 | 1.28 | 1.28 |
| Cu10–Cu6 | 2.575 | 1 | 0.283 | 1.29 | 1.29 |
| Cu11–Cu7 | 2.647 | 1 | 0.248 | 1.32 | 1.32 |
| Cu10–Cu2 | 2.809 | 1 | 0.215 | 1.40 | 1.40 |
| Cu12–Cu4 | 2.833 | 1 | 0.211 | 1.42 | 1.42 |
| Cu11–Cu5 | 2.840 | 1 | 0.205 | 1.42 | 1.42 |
| Cu6–Cu7 | 2.892 | 1 | 0.204 | 1.42 | 1.47 |
| Na3–O7 | 2.194 | 1 | 0.208 | 0.99 | 1.21 |
| Na5–O8 | 2.207 | 2 | 0.198 | 0.99 | 1.21 |
| Na2–O4 | 2.264 | 2 | 0.174 | 1.02 | 1.25 |
| Na6–O7 | 2.276 | 2 | 0.171 | 1.02 | 1.25 |
| Na9–O5 | 2.280 | 1 | 0.165 | 1.03 | 1.25 |
| Na3–O15 | 2.283 | 2 | 0.167 | 1.03 | 1.26 |
| Na10–O18 | 2.284 | 1 | 0.164 | 1.03 | 1.26 |
| Na6–O11 | 2.285 | 1 | 0.167 | 1.03 | 1.26 |
| Na10–O21 | 2.294 | 1 | 0.160 | 1.03 | 1.26 |
| Na8–O11 | 2.296 | 2 | 0.161 | 1.03 | 1.26 |
| Na8–O3 | 2.302 | 1 | 0.158 | 1.04 | 1.27 |
| Na11–O22 | 2.304 | 1 | 0.156 | 1.04 | 1.27 |
| Na12–O20 | 2.309 | 1 | 0.154 | 1.04 | 1.27 |
| Na4–O17 | 2.313 | 2 | 0.153 | 1.04 | 1.27 |
| Na1–O13 | 2.319 | 2 | 0.151 | 1.04 | 1.28 |
| Na12–O12 | 2.325 | 2 | 0.149 | 1.05 | 1.28 |
| Na7–O2 | 2.327 | 2 | 0.148 | 1.05 | 1.28 |
| Na4–O10 | 2.328 | 2 | 0.147 | 1.05 | 1.28 |
| Na11–O13 | 2.329 | 1 | 0.147 | 1.05 | 1.28 |
| Na1–O6 | 2.332 | 2 | 0.146 | 1.05 | 1.28 |
| Na11–O21 | 2.336 | 2 | 0.145 | 1.05 | 1.28 |
| Na7–O9 | 2.338 | 2 | 0.144 | 1.05 | 1.29 |
| Na9–O18 | 2.342 | 2 | 0.143 | 1.05 | 1.29 |
| Na10–O5 | 2.348 | 2 | 0.140 | 1.06 | 1.29 |
| Na9–O2 | 2.349 | 1 | 0.141 | 1.06 | 1.29 |
| Na9–O1 | 2.362 | 2 | 0.136 | 1.06 | 1.30 |
| Na7–O1 | 2.365 | 1 | 0.135 | 1.06 | 1.30 |
| Na10–O22 | 2.365 | 2 | 0.135 | 1.06 | 1.30 |
| Na11–O14 | 2.368 | 2 | 0.134 | 1.07 | 1.30 |
| Na1–O14 | 2.388 | 1 | 0.128 | 1.07 | 1.31 |
| Na4–O6 | 2.392 | 1 | 0.127 | 1.08 | 1.32 |
| Na2–O12 | 2.393 | 1 | 0.129 | 1.08 | 1.32 |
| Na1–O17 | 2.397 | 1 | 0.126 | 1.08 | 1.32 |
| Na7–O10 | 2.430 | 1 | 0.116 | 1.09 | 1.34 |
| Na4–O9 | 2.446 | 1 | 0.112 | 1.10 | 1.35 |
| Na5–O4 | 2.512 | 1 | 0.097 | 1.11 | 1.41 |
| Na5–Fe5 | 2.915 | 1 | 0.086 | 1.20 | 1.72 |
| Na8–Cu1 | 2.595 | 1 | 0.111 | 1.12 | 1.48 |
| Na3–Cu7 | 2.658 | 2 | 0.102 | 1.14 | 1.52 |
| Na12–Cu8 | 2.713 | 1 | 0.092 | 1.17 | 1.55 |
| Na3–Cu11 | 2.871 | 2 | 0.085 | 1.21 | 1.67 |
| Na5–Cu4 | 2.900 | 1 | 0.079 | 1.19 | 1.71 |
| Na5–Cu2 | 2.939 | 2 | 0.075 | 1.20 | 1.73 |
| Na5–Cu3 | 3.192 | 1 | 0.042 | 1.31 | 1.88 |
| Na3–Na6 | 2.986 | 2 | 0.043 | 1.52 | 1.46 |
| Na4–Na7 | 2.994 | 2 | 0.032 | 1.50 | 1.50 |
| Na7–Na9 | 3.010 | 2 | 0.036 | 1.50 | 1.50 |
| Na1–Na1 | 3.013 | 1 | 0.039 | 1.51 | 1.51 |
| Na2–Na2 | 3.013 | 1 | 0.037 | 1.51 | 1.51 |
| Na3–Na3 | 3.013 | 1 | 0.044 | 1.51 | 1.51 |
| Na4–Na4 | 3.013 | 1 | 0.039 | 1.51 | 1.51 |
| Na5–Na5 | 3.013 | 1 | 0.044 | 1.51 | 1.51 |
| Na6–Na6 | 3.013 | 1 | 0.039 | 1.51 | 1.51 |
| Na7–Na7 | 3.013 | 1 | 0.038 | 1.51 | 1.51 |
| Na8–Na8 | 3.013 | 1 | 0.035 | 1.51 | 1.51 |
| Na9–Na9 | 3.013 | 1 | 0.035 | 1.51 | 1.51 |
| Na10–Na10 | 3.013 | 1 | 0.035 | 1.51 | 1.51 |
| Na11–Na11 | 3.013 | 1 | 0.035 | 1.51 | 1.51 |
| Na12–Na12 | 3.013 | 1 | 0.031 | 1.51 | 1.51 |
| Na1–Na4 | 3.020 | 2 | 0.035 | 1.51 | 1.51 |
| Na1–Na11 | 3.025 | 2 | 0.036 | 1.51 | 1.51 |
| Na10–Na11 | 3.041 | 2 | 0.039 | 1.52 | 1.52 |
| Na10–Na9 | 3.061 | 2 | 0.041 | 1.53 | 1.53 |
| Na6–Na8 | 3.095 | 2 | 0.039 | 1.55 | 1.55 |
| Na2–Na5 | 3.272 | 2 | 0.031 | 1.73 | 1.54 |
| Na12–Na2 | 3.318 | 2 | 0.035 | 1.76 | 1.56 |

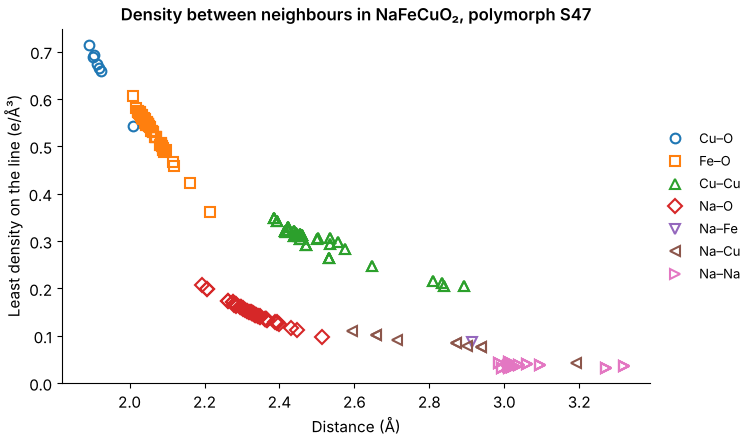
The least electron density on the straight line between each pair of neighbours, against their distance.

This is the density in e/Å³ along the densest contact of each pair of elements, against the share of the way from the first atom to the second.

| Share | Cu–O, 1.89 Å | Fe–O, 2.01 Å | Cu–Cu, 2.39 Å | Na–O, 2.19 Å | Na–Fe, 2.91 Å | Na–Cu, 2.59 Å | Na–Na, 3.01 Å |
| --- | --- | --- | --- | --- | --- | --- | --- |
| 0.15 | 41.2 | 26 | 25.7 | 13 | 5.75 | 8.33 | 5.13 |
| 0.20 | 21.9 | 15.7 | 9.8 | 5.69 | 1.82 | 3.02 | 1.56 |
| 0.25 | 9.95 | 7.77 | 3.66 | 2.4 | 0.593 | 1.09 | 0.495 |
| 0.30 | 4.4 | 3.63 | 1.54 | 1.03 | 0.22 | 0.422 | 0.175 |
| 0.35 | 2.07 | 1.75 | 0.787 | 0.472 | 0.111 | 0.191 | 0.0793 |
| 0.40 | 1.13 | 0.962 | 0.497 | 0.262 | 0.0866 | 0.12 | 0.0523 |
| 0.45 | 0.783 | 0.665 | 0.379 | 0.208 | 0.09 | 0.113 | 0.0456 |
| 0.50 | 0.717 | 0.608 | 0.349 | 0.241 | 0.104 | 0.138 | 0.0443 |
| 0.55 | 0.816 | 0.698 | 0.376 | 0.344 | 0.128 | 0.19 | 0.0456 |
| 0.60 | 1.09 | 0.928 | 0.489 | 0.536 | 0.168 | 0.289 | 0.0523 |
| 0.65 | 1.56 | 1.34 | 0.775 | 0.873 | 0.258 | 0.502 | 0.0793 |
| 0.70 | 2.31 | 2.01 | 1.52 | 1.45 | 0.513 | 1.01 | 0.175 |
| 0.75 | 3.42 | 3.05 | 3.62 | 2.4 | 1.33 | 2.44 | 0.495 |
| 0.80 | 4.93 | 4.54 | 9.72 | 3.89 | 4 | 6.9 | 1.56 |
| 0.85 | 6.85 | 6.43 | 25.5 | 5.9 | 11.9 | 20.2 | 5.13 |

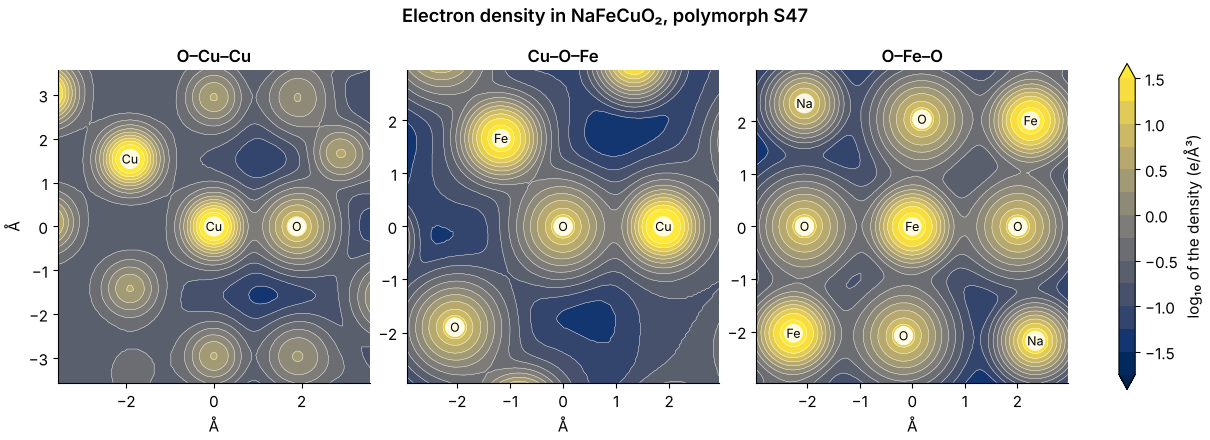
The density of all electrons in planes through O–Cu–Cu, Cu–O–Fe and O–Fe–O, with contours a quarter of a decade apart. Atoms within 0.35 Å of a plane are labelled.

The electron localisation function, ELF, is near 1 where electrons pair, 0.5 in a uniform gas, and near 0 between closed shells. It was found from the smooth valence orbitals, as the mean of the two spins', on a grid of 18×96×96 points, so it is only qualitative near a nucleus, and means nothing inside the cores. These are its values along the same lines.

| Share | Cu–O | Fe–O | Cu–Cu | Na–O | Na–Fe | Na–Cu | Na–Na |
| --- | --- | --- | --- | --- | --- | --- | --- |
| 0.25 | 0.04 | 0.65 | 0.17 | 0.30 | 0.27 | 0.33 | 0.28 |
| 0.30 | 0.09 | 0.53 | 0.23 | 0.29 | 0.07 | 0.21 | 0.10 |
| 0.35 | 0.13 | 0.34 | 0.22 | 0.16 | 0.02 | 0.05 | 0.01 |
| 0.40 | 0.14 | 0.19 | 0.20 | 0.05 | 0.02 | 0.02 | 0.02 |
| 0.45 | 0.13 | 0.16 | 0.22 | 0.03 | 0.04 | 0.05 | 0.03 |
| 0.50 | 0.21 | 0.26 | 0.25 | 0.15 | 0.06 | 0.11 | 0.04 |
| 0.55 | 0.46 | 0.46 | 0.22 | 0.43 | 0.07 | 0.16 | 0.03 |
| 0.60 | 0.69 | 0.67 | 0.19 | 0.69 | 0.07 | 0.18 | 0.02 |
| 0.65 | 0.81 | 0.80 | 0.21 | 0.80 | 0.08 | 0.20 | 0.02 |
| 0.70 | 0.84 | 0.84 | 0.22 | 0.83 | 0.13 | 0.23 | 0.09 |
| 0.75 | 0.82 | 0.82 | 0.16 | 0.84 | 0.29 | 0.20 | 0.28 |

| Pair | Mean ELF where the density is least |
| --- | --- |
| Cu–O | 0.18 |
| Fe–O | 0.22 |
| Cu–Cu | 0.25 |
| Na–O | 0.03 |
| Na–Fe | 0.03 |
| Na–Cu | 0.04 |
| Na–Na | 0.03 |

Its maxima above 0.6 that lie over 0.45 Å from every nucleus mark bonding pairs, lone pairs, or the closed outer shell of an anion or a cation. One this close to a heavy atom can lie inside its core. In a void with almost no density the function is unreliable. Those over 0.5 Å beyond the nearest atom's covalent radius aren't listed. This is the highest beside each site.

| Nearest site | ELF | Fractional position | Distance (Å) | Next nearest | Its distance (Å) |
| --- | --- | --- | --- | --- | --- |
| O8 | 0.86 | 0.389 0.750 0.854 | 0.62 | Na5 | 1.79 |
| O6 | 0.86 | 0.056 0.104 0.333 | 0.64 | Na1 | 1.97 |
| O18 | 0.86 | 0.556 0.094 0.833 | 0.61 | Na10 | 1.87 |
| O21 | 0.86 | 0.500 0.979 0.021 | 0.61 | Na10 | 1.94 |
| O2 | 0.86 | 0.056 0.094 0.656 | 0.60 | Na7 | 1.94 |
| O22 | 0.86 | 0.056 0.104 0.000 | 0.59 | Na11 | 1.95 |
| O13 | 0.86 | 0.000 0.979 0.188 | 0.60 | Na11 | 1.96 |
| O10 | 0.86 | 0.556 0.104 0.490 | 0.58 | Na4 | 1.94 |
| O5 | 0.86 | 0.944 0.969 0.844 | 0.57 | Na9 | 1.89 |
| O17 | 0.86 | 0.500 0.969 0.375 | 0.61 | Na4 | 1.86 |
| O1 | 0.86 | 0.500 0.958 0.667 | 0.59 | Na7 | 1.85 |
| O9 | 0.86 | 0.000 0.958 0.531 | 0.58 | Na7 | 1.89 |
| O14 | 0.86 | 0.556 0.115 0.156 | 0.57 | Na11 | 1.96 |
| O12 | 0.86 | 0.389 0.729 0.510 | 0.61 | Na12 | 1.92 |
| O11 | 0.85 | 0.167 0.333 0.521 | 0.62 | Na8 | 1.88 |
| O4 | 0.85 | 0.833 0.740 0.677 | 0.58 | Na2 | 1.80 |
| O7 | 0.85 | 0.667 0.333 0.354 | 0.61 | Na6 | 1.86 |
| O16 | 0.85 | 0.556 0.802 0.219 | 0.58 | Fe9 | 1.50 |
| O24 | 0.85 | 0.056 0.802 0.052 | 0.57 | Fe7 | 1.50 |
| O20 | 0.85 | 0.722 0.792 0.375 | 0.58 | Fe11 | 1.50 |
| O19 | 0.85 | 0.278 0.260 0.792 | 0.60 | Fe10 | 1.44 |
| O23 | 0.85 | 0.778 0.271 0.958 | 0.57 | Fe12 | 1.49 |
| O15 | 0.85 | 0.167 0.323 0.188 | 0.57 | Na3 | 1.89 |
| O3 | 0.85 | 0.778 0.281 0.625 | 0.62 | Fe2 | 1.55 |
| Na6 | 0.83 | 0.278 0.521 0.500 | 2.09 | Na2 | 2.63 |
| Na2 | 0.82 | 0.222 0.562 0.510 | 2.13 | Na6 | 2.65 |
| Na8 | 0.80 | 0.944 0.500 0.521 | 2.15 | Na6 | 2.26 |

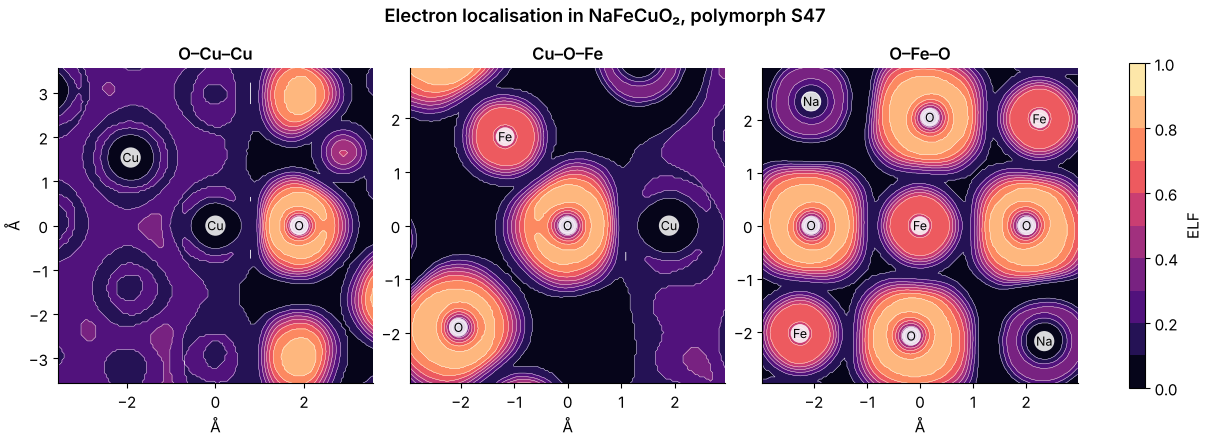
The electron localisation function of the valence electrons in planes through O–Cu–Cu, Cu–O–Fe and O–Fe–O. Atoms within 0.35 Å of a plane are labelled, and values inside their cores mean nothing. Any specks or ragged edges where the density is low are numerical noise.

VASP averages an electron's electrostatic energy in the smooth density over a small sphere round each nucleus. Between atoms of one element, a lower energy tends to bind the core electrons more tightly. It isn't a core level, which also feels exchange and correlation, and the true shape of the atom's own shells inside its sphere. So calculated core levels can split by more or less. These are VASP's values in eV, with the atoms in order of atomic number.

```
 average (electrostatic) potential at core
       1-119.2217       2-119.2167       3-119.7102       4-119.1657       5-119.0300
       6-119.2041       7-119.2727       8-118.9463       9-119.3192      10-119.3185
      11-119.3023      12-119.2760      13-119.0342      14-119.1806      15-119.5203
      16-119.5643      17-119.2092      18-119.1022      19-119.5919      20-119.6897
      21-119.0040      22-119.1333      23-119.5396      24-119.4113      25 -48.4434
      26 -49.5318      27 -48.9707      28 -48.5732      29 -48.6860      30 -49.7286
      31 -48.5889      32 -49.3575      33 -48.3886      34 -48.2673      35 -48.2975
      36 -49.3450      37 -94.1366      38 -93.9910      39 -93.9503      40 -93.5858
      41 -93.8196      42 -93.9683      43 -93.7785      44 -93.9781      45 -93.9032
      46 -93.8930      47 -94.0940      48 -93.8393      49 -59.6020      50 -59.3654
      51 -59.3136      52 -59.6451      53 -59.4591      54 -59.6837      55 -59.4179
      56 -59.4647      57 -59.7450      58 -59.5961      59 -59.3738      60 -59.6162
```

| Site | Energy at the core (eV) | Below the element's mean (eV) | Madelung potential of the Bader charges (V) | Of the nominal charges (V) |
| --- | --- | --- | --- | --- |
| Na1 | -48.443 | -0.40 | -11.59 | -45.87 |
| Na2 | -49.532 | +0.68 | -2.71 | -2.94 |
| Na3 | -48.971 | +0.12 | -7.67 | +11.24 |
| Na4 | -48.573 | -0.28 | -11.13 | -47.93 |
| Na5 | -48.686 | -0.16 | -6.42 | +7.26 |
| Na6 | -49.729 | +0.88 | -2.74 | -0.74 |
| Na7 | -48.589 | -0.26 | -10.77 | -48.45 |
| Na8 | -49.358 | +0.51 | -6.02 | +1.47 |
| Na9 | -48.389 | -0.46 | -10.93 | -47.18 |
| Na10 | -48.267 | -0.58 | -11.45 | -45.26 |
| Na11 | -48.297 | -0.55 | -11.83 | -44.61 |
| Na12 | -49.345 | +0.50 | -4.41 | +0.87 |
| Fe1 | -94.137 | +0.23 | -19.40 | -49.94 |
| Fe2 | -93.991 | +0.08 | -22.01 | -47.55 |
| Fe3 | -93.950 | +0.04 | -20.03 | -48.84 |
| Fe4 | -93.586 | -0.33 | -21.37 | -44.19 |
| Fe5 | -93.820 | -0.09 | -21.74 | -45.37 |
| Fe6 | -93.968 | +0.06 | -21.49 | -48.06 |
| Fe7 | -93.778 | -0.13 | -23.03 | -42.52 |
| Fe8 | -93.978 | +0.07 | -23.12 | -39.34 |
| Fe9 | -93.903 | -0.01 | -22.82 | -44.20 |
| Fe10 | -93.893 | -0.02 | -23.31 | -43.91 |
| Fe11 | -94.094 | +0.18 | -20.91 | -47.90 |
| Fe12 | -93.839 | -0.07 | -23.66 | -40.14 |
| Cu1 | -59.602 | +0.08 | -5.88 | +19.35 |
| Cu2 | -59.365 | -0.16 | +5.24 | +36.40 |
| Cu3 | -59.314 | -0.21 | -4.66 | +29.43 |
| Cu4 | -59.645 | +0.12 | -0.27 | +50.89 |
| Cu5 | -59.459 | -0.06 | -5.27 | +30.68 |
| Cu6 | -59.684 | +0.16 | -0.05 | +57.82 |
| Cu7 | -59.418 | -0.11 | -4.00 | +31.11 |
| Cu8 | -59.465 | -0.06 | -5.17 | +19.47 |
| Cu9 | -59.745 | +0.22 | -0.71 | +54.91 |
| Cu10 | -59.596 | +0.07 | -6.01 | +31.52 |
| Cu11 | -59.374 | -0.15 | +4.80 | +40.38 |
| Cu12 | -59.616 | +0.09 | -5.14 | +36.35 |
| O1 | -119.222 | -0.07 | +16.92 | -10.49 |
| O2 | -119.217 | -0.07 | +15.10 | -8.03 |
| O3 | -119.710 | +0.42 | +13.51 | +16.04 |
| O4 | -119.166 | -0.12 | +19.26 | +10.15 |
| O5 | -119.030 | -0.26 | +16.28 | -8.74 |
| O6 | -119.204 | -0.09 | +15.20 | -8.30 |
| O7 | -119.273 | -0.02 | +16.35 | +14.57 |
| O8 | -118.946 | -0.34 | +17.07 | +14.33 |
| O9 | -119.319 | +0.03 | +16.41 | -10.17 |
| O10 | -119.319 | +0.03 | +15.55 | -9.46 |
| O11 | -119.302 | +0.01 | +16.72 | +11.47 |
| O12 | -119.276 | -0.01 | +19.12 | +9.79 |
| O13 | -119.034 | -0.26 | +14.73 | -5.93 |
| O14 | -119.181 | -0.11 | +14.85 | -4.68 |
| O15 | -119.520 | +0.23 | +14.07 | +24.33 |
| O16 | -119.564 | +0.27 | +12.46 | +20.95 |
| O17 | -119.209 | -0.08 | +15.23 | -7.95 |
| O18 | -119.102 | -0.19 | +14.68 | -5.27 |
| O19 | -119.592 | +0.30 | +11.70 | +22.01 |
| O20 | -119.690 | +0.40 | +14.66 | +15.79 |
| O21 | -119.004 | -0.29 | +15.31 | -6.36 |
| O22 | -119.133 | -0.16 | +14.54 | -3.49 |
| O23 | -119.540 | +0.25 | +11.82 | +25.82 |
| O24 | -119.411 | +0.12 | +13.05 | +20.54 |

The Madelung potentials are Ewald sums over point charges at the other nuclei. A higher one binds electrons more tightly, but it leaves out the atom's own charge and the shapes of its neighbours, so it need not follow small shifts. Their energy, E = ½ Σ qV, is -8.98 eV per atom with the Bader charges and -9.51 with the nominal ones.

## Optical properties of NaFeCuO2 in polymorph S47

It is one ordered structure, in space group Cm.

#### Set-up

The cell has 60 atoms, and these vectors in Å, which fix the axes x, y and z and all fractional coordinates: a₁ = (0.0000, -3.0133, 0.0000); a₂ = (-15.3668, 1.5067, 0.0000); a₃ = (4.1015, 0.0000, -15.1874). The ground state is that of r²SCAN+rVV10 in VASP, at 600 eV on an 11×3×3 mesh, with 552 valence electrons. A Hubbard U − J of 2.7 eV on the d shell of Fe is added, as calculated in VASP for this composition, chosen within the range tried to match HSE06's moment, and the structure is kept as it was relaxed, without a U and with the relaxation's own spins. That relaxation ended with no gap. The spins are in the lowest collinear order that was found for a cell of 60 atoms, with opposed sublattices.

```
       N       E                     dE             d eps       ncg     rms          rms(c)
DAV:   1     0.172843430505E+05    0.17284E+05   -0.22712E+05 74696   0.382E+03
DAV:   2     0.514745160529E+04   -0.12137E+05   -0.11217E+05 78024   0.140E+03
DAV:   3     0.747683181789E+03   -0.43998E+04   -0.42057E+04113312   0.102E+03
DAV:   4    -0.336621620858E+03   -0.10843E+04   -0.98515E+03128584   0.627E+02
DAV:   5    -0.658296971108E+03   -0.32168E+03   -0.29040E+03130536   0.441E+02
DAV:   6    -0.770424059823E+03   -0.11213E+03   -0.10762E+03132736   0.259E+02    0.831E+01
DAV:   7    -0.548827382592E+03    0.22160E+03   -0.65376E+02129144   0.301E+02    0.440E+01
DAV:   8    -0.545145679916E+03    0.36817E+01   -0.21684E+02132784   0.156E+02    0.322E+01
DAV:   9    -0.547089761255E+03   -0.19441E+01   -0.83049E+01131712   0.824E+01    0.294E+01
DAV:  10    -0.548686708704E+03   -0.15969E+01   -0.30229E+01131648   0.418E+01    0.243E+01
DAV:  11    -0.549500382567E+03   -0.81367E+00   -0.97796E+00124992   0.302E+01    0.204E+01
DAV:  12    -0.549886026563E+03   -0.38564E+00   -0.44271E+00119672   0.250E+01    0.109E+01
DAV:  13    -0.550219145563E+03   -0.33312E+00   -0.29211E+00126016   0.157E+01    0.522E+00
DAV:  14    -0.550307886267E+03   -0.88741E-01   -0.98305E-01126072   0.117E+01    0.363E+00
DAV:  15    -0.550344762923E+03   -0.36877E-01   -0.32427E-01130504   0.609E+00    0.228E+00
DAV:  16    -0.550328294888E+03    0.16468E-01   -0.14911E-01125568   0.615E+00    0.134E+00
DAV:  17    -0.550328540369E+03   -0.24548E-03   -0.10890E-01124544   0.310E+00    0.114E+00
DAV:  18    -0.550326838934E+03    0.17014E-02   -0.34790E-02124640   0.300E+00    0.673E-01
DAV:  19    -0.550325939309E+03    0.89963E-03   -0.20613E-02123848   0.123E+00    0.466E-01
DAV:  20    -0.550325404733E+03    0.53458E-03   -0.67261E-03119592   0.104E+00    0.268E-01
DAV:  21    -0.550325351067E+03    0.53666E-04   -0.42917E-03120184   0.654E-01    0.143E-01
DAV:  22    -0.550325513353E+03   -0.16229E-03   -0.13100E-03116544   0.349E-01    0.117E-01
DAV:  23    -0.550325607887E+03   -0.94534E-04   -0.40630E-04 97584   0.224E-01    0.920E-02
DAV:  24    -0.550325572187E+03    0.35700E-04   -0.35479E-04100272   0.255E-01    0.667E-02
DAV:  25    -0.550325695489E+03   -0.12330E-03   -0.21412E-04 95360   0.116E-01    0.474E-02
DAV:  26    -0.550325676431E+03    0.19059E-04   -0.25581E-05 50888   0.763E-02    0.280E-02
DAV:  27    -0.550325694786E+03   -0.18356E-04   -0.16959E-05 50464   0.817E-02    0.184E-02
DAV:  28    -0.550325685189E+03    0.95979E-05   -0.14719E-05 46480   0.489E-02
   1 F= -.55032569E+03 E0= -.55029655E+03  d E =-.582696E-01  mag=     0.3881
```

Its density was then held while many empty bands were found on other meshes. ε₂ is the sum of the squared dipoles of all the vertical transitions at each energy, broadened by Gaussians of 0.2 eV, and ε₁ follows from it by the Kramers–Kronig relation. This treats electrons and holes as independent, so it has no excitons, no local fields and no transitions that need a phonon. These are the optical run's main settings.

```
ENCUT = 600
NBANDS = 479
ISMEAR = 0
SIGMA = 0.2
ISPIN = 2
LDAU = True
LDAUL = -1 -1 2 -1
LDAUU = 0.0 0.0 2.7 0.0
METAGGA = R2SCAN
LUSE_VDW = True
BPARAM = 11.95
CPARAM = 0.0093
ICHARG = 11
LOPTICS = True
OMEGAMAX = 120
NEDOS = 12001
CSHIFT = 0.01
```

#### Convergence

Bands cross the Fermi level, so there is no gap, and the free electrons screen light with a plasma energy ωp, which their velocities at the Fermi level set. A run is complete up to its top band's lowest level, measured from the Fermi level, and VASP rounds the number of bands up to suit its processors.

On the 2×2×2 mesh VASP gives this tensor of ωp², in eV²:

```
 plasma frequency squared (from intraband transitions)
       0.000       0.000      -0.000
       0.000       0.000      -0.000
      -0.000      -0.000       0.000
```

On the 3×2×2 mesh VASP gives this tensor of ωp², in eV²:

```
 plasma frequency squared (from intraband transitions)
       0.000       0.000      -0.000
       0.000       6.536      -0.000
      -0.000      -0.000       0.001
```

On the 4×2×2 mesh VASP gives this tensor of ωp², in eV²:

```
 plasma frequency squared (from intraband transitions)
       0.000      -0.000       0.000
      -0.000       2.573      -0.000
       0.000      -0.000       0.000
```

| Mesh | Distinct points | Bands | Complete to (eV) | ωp² along x (eV²) | Along y | Along z |
| --- | --- | --- | --- | --- | --- | --- |
| 2×2×2 | 6 | 480 | 21.11 | 0.00 | 0.00 | 0.00 |
| 3×2×2 | 8 | 480 | 20.97 | 0.00 | 6.54 | 0.00 |
| 4×2×2 | 10 | 480 | 20.99 | 0.00 | 2.57 | 0.00 |

A metal's sums are rough, so the meshes are averaged. Symmetry cancels the velocity at every point of the 2×2×2 mesh, so its ωp² is left out of the mean, and it takes the others'. The free electrons add −ωp² / (ω (ω + iγ)) to the tensor, with an assumed damping γ of 0.1 eV. VASP's mean ωp² is 1.518 eV², whose root is 1.23 eV. That is rough, and its filling is smeared by 0.2 eV. The calculation of the carriers, which interpolates the bands to a far denser mesh, gave principal plasma energies of 0.022, 0.852 and 2.193 eV. Those are used from here on, along their own axes: 0.022 eV along (0.97, 0.00, 0.26), 0.852 eV along (-0.26, 0.00, 0.97) and 2.193 eV along (0.00, 1.00, 0.00).

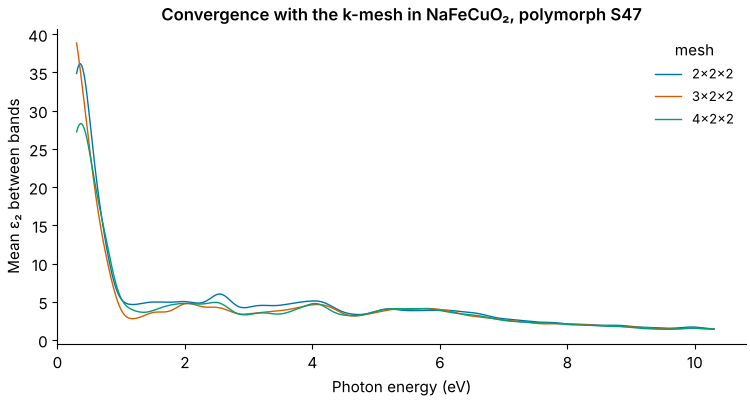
The mean ε₂ of transitions between bands on each k-mesh, as calculated, with no shift and no further smoothing.

#### The spectrum

 These are rows of VASP's imaginary part, every 0.1 eV and then every 0.5, on the 4×2×2 mesh, which has only the transitions between bands.

```
  frequency dependent IMAGINARY DIELECTRIC FUNCTION (independent particle, no local field effects) density-density
     E(ev)      X         Y         Z
    0.100000    1.637097   19.626753   16.933605
    0.200000    3.193431   26.883604   35.797030
    0.300000    4.265001   26.165723   51.269801
    0.400000    4.381303   26.041788   53.797385
    0.500000    3.795012   26.610272   43.792133
    0.600000    3.274559   24.965466   31.772891
    0.700000    3.078105   20.921407   23.259413
    0.800000    2.912810   15.747020   16.379854
    0.900000    2.676513   10.867223   10.186687
    1.000000    2.556436    7.601034    6.107788
    1.100000    2.651027    5.807043    4.506522
    1.200000    2.920140    4.438959    4.247375
    1.300000    3.269067    3.299894    4.372661
    1.400000    3.670997    2.639744    4.627109
    1.500000    4.221895    2.399687    4.924426
    1.600000    4.931561    2.435825    5.088036
    1.700000    5.659761    2.674290    4.941164
    1.800000    6.272688    3.056774    4.509618
    1.900000    6.665630    3.499640    4.031543
    2.000000    6.765980    3.895131    3.668841
    2.100000    6.642944    4.177346    3.424436
    2.200000    6.483308    4.306520    3.317306
    2.300000    6.445644    4.349803    3.391834
    2.400000    6.548770    4.457813    3.572944
    2.500000    6.532783    4.520297    3.671958
    2.600000    6.071147    4.232257    3.562232
    2.700000    5.233509    3.640878    3.301545
    2.800000    4.429184    3.147144    3.055031
    2.900000    3.979730    2.999590    2.923245
    3.000000    3.917936    3.142494    2.901290
    3.100000    4.057952    3.388774    2.926721
    3.200000    4.143784    3.575205    2.918278
    3.300000    4.024275    3.637671    2.854258
    3.400000    3.796559    3.631170    2.796761
    3.500000    3.673032    3.712606    2.831452
    3.600000    3.693507    4.000873    3.025069
    3.700000    3.797034    4.405571    3.378812
    3.800000    4.069632    4.703901    3.775076
    3.900000    4.654547    4.780003    4.065397
    4.000000    5.360288    4.658251    4.185280
    4.100000    5.587855    4.377887    4.121685
    4.200000    5.041300    3.980882    3.916052
    4.300000    4.163634    3.572502    3.688079
    4.400000    3.494883    3.271980    3.535381
    4.500000    3.151864    3.120004    3.468271
    4.600000    3.006404    3.099871    3.465905
    4.700000    2.950065    3.174452    3.544654
    4.800000    2.965516    3.304265    3.746879
    4.900000    3.067426    3.486473    4.034561
    5.000000    3.238206    3.716586    4.298616
    5.100000    3.417856    3.917771    4.493834
    5.200000    3.539314    4.012679    4.613744
    5.300000    3.597367    4.024155    4.631790
    5.400000    3.649067    3.999747    4.585922
    5.500000    3.745344    3.939245    4.556563
    5.600000    3.892563    3.855803    4.531417
    5.700000    4.034775    3.806015    4.454890
    5.800000    4.078525    3.812613    4.327896
    5.900000    3.998318    3.816112    4.160885
    6.000000    3.857664    3.757803    3.957260
    6.100000    3.714677    3.649461    3.748210
    6.200000    3.579232    3.526169    3.580926
    6.300000    3.452234    3.408373    3.481763
    6.400000    3.344586    3.312797    3.424255
    6.500000    3.247830    3.236280    3.356421
    6.600000    3.142597    3.150863    3.238132
    6.700000    3.023701    3.023962    3.060757
    6.800000    2.885074    2.844777    2.868713
    6.900000    2.722597    2.653788    2.715995
    7.000000    2.566353    2.509734    2.607468
    7.100000    2.458893    2.426263    2.520160
    7.200000    2.397468    2.373983    2.439786
    7.300000    2.332719    2.344239    2.354226
    7.400000    2.233135    2.367612    2.261114
    7.500000    2.128694    2.445909    2.184862
    7.600000    2.069408    2.504281    2.144831
    7.700000    2.069131    2.460557    2.120584
    7.800000    2.107061    2.307772    2.076041
    7.900000    2.157773    2.101807    1.996747
    8.000000    2.207853    1.926617    1.899157
    8.100000    2.256543    1.836799    1.816096
    8.200000    2.296886    1.806621    1.760725
    8.300000    2.298551    1.777024    1.717030
    8.400000    2.246207    1.728423    1.676481
    8.500000    2.174826    1.681551    1.648632
    8.600000    2.125373    1.652574    1.640675
    8.700000    2.094146    1.635361    1.648523
    8.800000    2.041973    1.615902    1.652410
    8.900000    1.930985    1.584956    1.628888
    9.000000    1.775703    1.541979    1.576042
    9.100000    1.637022    1.491692    1.522331
    9.200000    1.544541    1.438962    1.500553
    9.300000    1.481195    1.384991    1.507093
    9.400000    1.432789    1.333224    1.512745
    9.500000    1.406320    1.298194    1.507363
    9.600000    1.415061    1.288855    1.510845
    9.700000    1.464973    1.293900    1.548666
    9.800000    1.538018    1.298598    1.624167
    9.900000    1.585743    1.299261    1.706233
   10.000000    1.568925    1.303366    1.738426
   10.100000    1.504253    1.322442    1.689420
   10.200000    1.442570    1.356247    1.594116
   10.300000    1.405489    1.387647    1.507944
   10.500000    1.353134    1.419801    1.432779
   11.000000    1.305252    1.420377    1.454280
   11.500000    1.456633    1.506481    1.421611
   12.000000    1.372318    1.324159    1.475764
   12.500000    1.409209    1.475210    1.465109
   13.000000    1.632580    1.552109    1.593061
   13.500000    1.701929    1.506989    1.699058
   14.000000    1.627323    1.474756    1.475066
   14.500000    1.634793    1.495202    1.497378
   15.000000    1.683409    1.581098    1.620070
   15.500000    1.652998    1.846991    1.819761
   16.000000    1.597133    1.861556    1.772708
   16.500000    1.540906    1.711164    1.830984
   17.000000    1.507393    1.670217    1.833436
   17.500000    1.687208    1.532548    1.538467
   18.000000    1.627387    1.418825    1.340962
   18.500000    1.223059    1.374642    1.219237
   19.000000    1.118470    1.282840    1.224203
   19.500000    1.088150    1.102456    1.074593
   20.000000    1.046772    0.974096    0.984607
   20.500000    1.027427    0.960846    0.997424
```

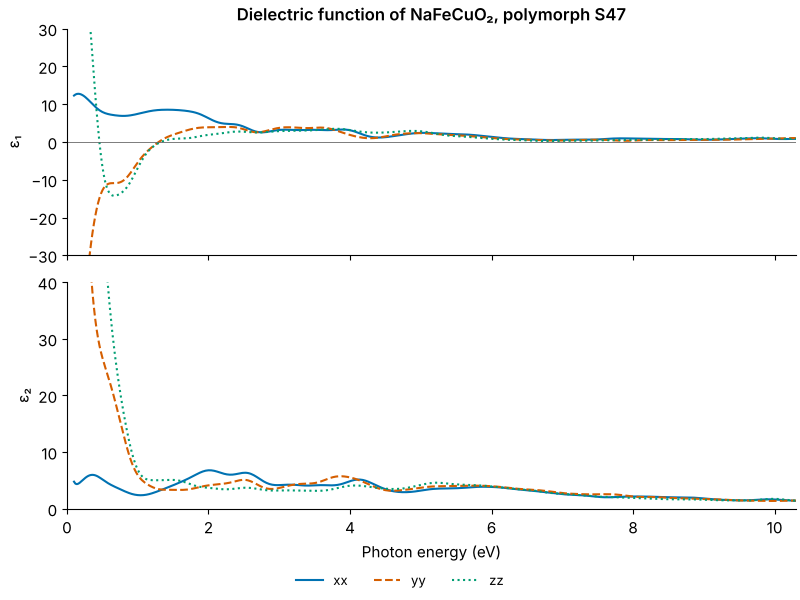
The real (top) and imaginary (bottom) diagonal parts of the dielectric tensor from independent transitions in r²SCAN+rVV10+U, with the free electrons' term. It is drawn from 0.1 eV, with the scales cut.

The table gives the tensor that results, in the axes above, each value as a mean over 0.02 eV. The complex index is n + ik = √ε, the absorption coefficient is α = 4πk/λ, and the reflectance face on is |(√ε − 1)/(√ε + 1)|². In the table n, k and α are those of the mean of the tensor's diagonal, and R is the mean over its three principal polarisations.

| Energy (eV) | ε₁ xx | ε₁ yy | ε₁ zz | ε₂ xx | ε₂ yy | ε₂ zz | n | k | α (1/µm) | R (%) |
| --- | --- | --- | --- | --- | --- | --- | --- | --- | --- | --- |
| 0.2 | 12.59 | -65.08 | 52.82 | 4.79 | 88.12 | 52.42 | 4.927 | 4.916 | 9.97 | 61.0 |
| 0.3 | 11.19 | -33.56 | 37.43 | 5.78 | 49.49 | 64.12 | 4.750 | 4.189 | 12.74 | 59.4 |
| 0.4 | 9.31 | -19.61 | 12.59 | 5.89 | 33.44 | 64.72 | 4.210 | 4.119 | 16.70 | 57.4 |
| 0.5 | 7.94 | -12.86 | -6.39 | 5.18 | 26.70 | 51.88 | 3.493 | 3.997 | 20.25 | 55.2 |
| 0.6 | 7.31 | -10.99 | -13.51 | 4.37 | 22.58 | 36.33 | 2.840 | 3.714 | 22.59 | 53.9 |
| 0.7 | 7.01 | -10.87 | -14.15 | 3.74 | 18.02 | 25.01 | 2.313 | 3.370 | 23.91 | 53.1 |
| 0.8 | 6.90 | -10.17 | -12.98 | 3.17 | 13.01 | 16.95 | 1.855 | 2.977 | 24.14 | 52.7 |
| 0.9 | 7.05 | -8.15 | -10.47 | 2.67 | 8.67 | 10.77 | 1.494 | 2.467 | 22.50 | 51.9 |
| 1.0 | 7.43 | -5.44 | -6.91 | 2.41 | 5.95 | 6.90 | 1.361 | 1.868 | 18.94 | 48.8 |
| 1.1 | 7.88 | -3.13 | -3.63 | 2.43 | 4.62 | 5.35 | 1.504 | 1.374 | 15.32 | 41.7 |
| 1.2 | 8.25 | -1.39 | -1.49 | 2.72 | 3.86 | 5.04 | 1.740 | 1.113 | 13.54 | 33.8 |
| 1.3 | 8.47 | 0.04 | -0.26 | 3.16 | 3.45 | 5.03 | 1.937 | 1.001 | 13.19 | 27.9 |
| 1.4 | 8.54 | 1.15 | 0.47 | 3.64 | 3.34 | 5.07 | 2.078 | 0.967 | 13.72 | 25.1 |
| 1.5 | 8.51 | 1.91 | 0.80 | 4.14 | 3.34 | 5.09 | 2.163 | 0.968 | 14.72 | 24.3 |
| 1.6 | 8.40 | 2.54 | 0.89 | 4.67 | 3.32 | 4.92 | 2.211 | 0.973 | 15.78 | 24.0 |
| 1.7 | 8.20 | 3.11 | 0.97 | 5.23 | 3.38 | 4.54 | 2.247 | 0.976 | 16.82 | 23.8 |
| 1.8 | 7.85 | 3.57 | 1.23 | 5.87 | 3.61 | 4.10 | 2.281 | 0.992 | 18.10 | 23.5 |
| 1.9 | 7.20 | 3.82 | 1.60 | 6.48 | 3.90 | 3.82 | 2.296 | 1.031 | 19.86 | 23.4 |
| 2.0 | 6.29 | 3.89 | 1.89 | 6.79 | 4.12 | 3.70 | 2.273 | 1.071 | 21.71 | 23.3 |
| 2.1 | 5.41 | 3.92 | 2.09 | 6.63 | 4.27 | 3.56 | 2.231 | 1.081 | 23.00 | 22.9 |
| 2.2 | 4.91 | 3.95 | 2.35 | 6.24 | 4.40 | 3.44 | 2.206 | 1.063 | 23.71 | 22.4 |
| 2.3 | 4.76 | 3.97 | 2.61 | 6.01 | 4.60 | 3.45 | 2.214 | 1.058 | 24.67 | 22.4 |
| 2.4 | 4.59 | 3.82 | 2.76 | 6.14 | 4.91 | 3.58 | 2.221 | 1.098 | 26.71 | 23.0 |
| 2.5 | 4.04 | 3.35 | 2.71 | 6.35 | 5.10 | 3.70 | 2.172 | 1.162 | 29.45 | 23.6 |
| 2.6 | 3.21 | 2.77 | 2.58 | 6.15 | 4.83 | 3.66 | 2.063 | 1.183 | 31.18 | 23.2 |
| 2.7 | 2.63 | 2.57 | 2.52 | 5.46 | 4.19 | 3.48 | 1.955 | 1.119 | 30.62 | 21.5 |
| 2.8 | 2.59 | 2.86 | 2.60 | 4.68 | 3.65 | 3.29 | 1.923 | 1.007 | 28.58 | 19.5 |
| 2.9 | 2.90 | 3.35 | 2.76 | 4.24 | 3.49 | 3.21 | 1.966 | 0.927 | 27.26 | 18.6 |
| 3.0 | 3.18 | 3.74 | 2.87 | 4.17 | 3.66 | 3.22 | 2.023 | 0.911 | 27.69 | 18.8 |
| 3.1 | 3.25 | 3.89 | 2.92 | 4.24 | 3.97 | 3.24 | 2.053 | 0.929 | 29.19 | 19.3 |
| 3.2 | 3.18 | 3.85 | 2.94 | 4.23 | 4.24 | 3.23 | 2.055 | 0.949 | 30.77 | 19.6 |
| 3.3 | 3.14 | 3.73 | 2.98 | 4.14 | 4.38 | 3.20 | 2.048 | 0.954 | 31.92 | 19.6 |
| 3.4 | 3.19 | 3.67 | 3.04 | 4.08 | 4.43 | 3.18 | 2.050 | 0.950 | 32.75 | 19.6 |
| 3.5 | 3.22 | 3.75 | 3.12 | 4.13 | 4.53 | 3.16 | 2.066 | 0.953 | 33.81 | 19.8 |
| 3.6 | 3.16 | 3.80 | 3.26 | 4.17 | 4.86 | 3.18 | 2.088 | 0.975 | 35.57 | 20.3 |
| 3.7 | 3.13 | 3.59 | 3.42 | 4.13 | 5.34 | 3.32 | 2.100 | 1.015 | 38.06 | 21.0 |
| 3.8 | 3.23 | 3.06 | 3.49 | 4.17 | 5.67 | 3.58 | 2.097 | 1.067 | 41.08 | 21.8 |
| 3.9 | 3.30 | 2.43 | 3.39 | 4.43 | 5.72 | 3.87 | 2.075 | 1.126 | 44.49 | 22.7 |
| 4.0 | 3.10 | 1.85 | 3.14 | 4.86 | 5.53 | 4.06 | 2.027 | 1.188 | 48.14 | 23.5 |
| 4.1 | 2.54 | 1.38 | 2.85 | 5.14 | 5.17 | 4.10 | 1.945 | 1.235 | 51.30 | 23.9 |
| 4.2 | 1.84 | 1.07 | 2.61 | 5.02 | 4.66 | 3.99 | 1.838 | 1.240 | 52.79 | 23.6 |
| 4.3 | 1.35 | 0.99 | 2.48 | 4.55 | 4.09 | 3.82 | 1.740 | 1.194 | 52.02 | 22.4 |
| 4.4 | 1.17 | 1.15 | 2.45 | 3.96 | 3.60 | 3.66 | 1.681 | 1.112 | 49.57 | 20.6 |
| 4.5 | 1.26 | 1.46 | 2.51 | 3.45 | 3.28 | 3.54 | 1.672 | 1.024 | 46.70 | 18.6 |
| 4.6 | 1.51 | 1.81 | 2.62 | 3.11 | 3.18 | 3.48 | 1.702 | 0.957 | 44.62 | 17.3 |
| 4.7 | 1.80 | 2.08 | 2.76 | 2.95 | 3.24 | 3.52 | 1.751 | 0.923 | 43.99 | 16.9 |
| 4.8 | 2.07 | 2.24 | 2.89 | 2.92 | 3.37 | 3.67 | 1.803 | 0.921 | 44.81 | 17.2 |
| 4.9 | 2.29 | 2.33 | 2.93 | 3.02 | 3.53 | 3.92 | 1.846 | 0.945 | 46.95 | 17.9 |
| 5.0 | 2.41 | 2.33 | 2.83 | 3.20 | 3.71 | 4.21 | 1.871 | 0.990 | 50.17 | 18.8 |
| 5.1 | 2.40 | 2.24 | 2.60 | 3.39 | 3.87 | 4.45 | 1.870 | 1.043 | 53.93 | 19.7 |
| 5.2 | 2.30 | 2.10 | 2.26 | 3.52 | 3.95 | 4.59 | 1.845 | 1.089 | 57.38 | 20.4 |
| 5.3 | 2.19 | 1.99 | 1.91 | 3.57 | 3.98 | 4.55 | 1.808 | 1.115 | 59.89 | 20.7 |
| 5.4 | 2.11 | 1.88 | 1.67 | 3.59 | 4.00 | 4.41 | 1.776 | 1.125 | 61.60 | 20.8 |
| 5.5 | 2.06 | 1.78 | 1.55 | 3.62 | 4.02 | 4.30 | 1.755 | 1.134 | 63.19 | 20.9 |
| 5.6 | 2.01 | 1.67 | 1.43 | 3.68 | 4.05 | 4.24 | 1.738 | 1.148 | 65.15 | 21.2 |
| 5.7 | 1.91 | 1.54 | 1.29 | 3.78 | 4.07 | 4.19 | 1.717 | 1.168 | 67.50 | 21.5 |
| 5.8 | 1.75 | 1.39 | 1.14 | 3.86 | 4.07 | 4.14 | 1.687 | 1.192 | 70.06 | 22.0 |
| 5.9 | 1.55 | 1.22 | 0.98 | 3.88 | 4.04 | 4.05 | 1.648 | 1.211 | 72.41 | 22.3 |
| 6.0 | 1.35 | 1.06 | 0.83 | 3.85 | 3.97 | 3.94 | 1.604 | 1.222 | 74.30 | 22.5 |
| 6.1 | 1.16 | 0.91 | 0.71 | 3.78 | 3.88 | 3.81 | 1.558 | 1.226 | 75.79 | 22.6 |
| 6.2 | 0.98 | 0.78 | 0.61 | 3.66 | 3.75 | 3.67 | 1.512 | 1.222 | 76.79 | 22.5 |
| 6.3 | 0.86 | 0.70 | 0.54 | 3.52 | 3.61 | 3.53 | 1.470 | 1.209 | 77.18 | 22.3 |
| 6.4 | 0.78 | 0.65 | 0.49 | 3.38 | 3.49 | 3.41 | 1.437 | 1.193 | 77.42 | 22.0 |
| 6.5 | 0.70 | 0.61 | 0.42 | 3.27 | 3.40 | 3.32 | 1.407 | 1.184 | 78.00 | 21.8 |
| 6.6 | 0.62 | 0.55 | 0.32 | 3.14 | 3.33 | 3.20 | 1.371 | 1.176 | 78.65 | 21.7 |
| 6.7 | 0.56 | 0.46 | 0.25 | 3.00 | 3.23 | 3.02 | 1.330 | 1.160 | 78.74 | 21.5 |
| 6.8 | 0.52 | 0.38 | 0.26 | 2.85 | 3.09 | 2.84 | 1.292 | 1.132 | 78.01 | 20.9 |
| 6.9 | 0.52 | 0.36 | 0.30 | 2.70 | 2.92 | 2.71 | 1.264 | 1.097 | 76.74 | 20.1 |
| 7.0 | 0.56 | 0.40 | 0.32 | 2.57 | 2.77 | 2.62 | 1.247 | 1.063 | 75.44 | 19.3 |
| 7.1 | 0.60 | 0.45 | 0.33 | 2.49 | 2.67 | 2.54 | 1.238 | 1.036 | 74.55 | 18.6 |
| 7.2 | 0.61 | 0.50 | 0.33 | 2.43 | 2.61 | 2.45 | 1.229 | 1.015 | 74.07 | 18.1 |
| 7.3 | 0.60 | 0.54 | 0.33 | 2.35 | 2.56 | 2.35 | 1.216 | 0.995 | 73.60 | 17.6 |
| 7.4 | 0.60 | 0.58 | 0.35 | 2.23 | 2.54 | 2.25 | 1.204 | 0.970 | 72.76 | 17.0 |
| 7.5 | 0.66 | 0.59 | 0.40 | 2.10 | 2.54 | 2.15 | 1.201 | 0.944 | 71.73 | 16.3 |
| 7.6 | 0.78 | 0.56 | 0.45 | 2.03 | 2.56 | 2.09 | 1.204 | 0.924 | 71.21 | 15.7 |
| 7.7 | 0.90 | 0.47 | 0.48 | 2.03 | 2.55 | 2.05 | 1.207 | 0.916 | 71.51 | 15.5 |
| 7.8 | 0.95 | 0.36 | 0.50 | 2.09 | 2.46 | 2.01 | 1.199 | 0.912 | 72.08 | 15.5 |
| 7.9 | 0.95 | 0.31 | 0.52 | 2.14 | 2.30 | 1.96 | 1.185 | 0.900 | 72.10 | 15.3 |
| 8.0 | 0.92 | 0.36 | 0.54 | 2.16 | 2.15 | 1.91 | 1.175 | 0.881 | 71.47 | 14.9 |
| 8.1 | 0.88 | 0.45 | 0.57 | 2.16 | 2.07 | 1.86 | 1.174 | 0.864 | 70.95 | 14.3 |
| 8.2 | 0.85 | 0.50 | 0.59 | 2.14 | 2.07 | 1.81 | 1.174 | 0.856 | 71.11 | 14.0 |
| 8.3 | 0.81 | 0.49 | 0.61 | 2.11 | 2.06 | 1.76 | 1.165 | 0.849 | 71.40 | 13.9 |
| 8.4 | 0.78 | 0.48 | 0.65 | 2.07 | 2.00 | 1.71 | 1.154 | 0.835 | 71.06 | 13.5 |
| 8.5 | 0.78 | 0.49 | 0.70 | 2.03 | 1.93 | 1.67 | 1.150 | 0.817 | 70.37 | 13.1 |
| 8.6 | 0.78 | 0.52 | 0.74 | 2.01 | 1.88 | 1.66 | 1.152 | 0.804 | 70.09 | 12.7 |
| 8.7 | 0.75 | 0.54 | 0.77 | 2.01 | 1.85 | 1.67 | 1.152 | 0.800 | 70.50 | 12.6 |
| 8.8 | 0.69 | 0.55 | 0.77 | 1.99 | 1.82 | 1.66 | 1.143 | 0.798 | 71.14 | 12.6 |
| 8.9 | 0.63 | 0.56 | 0.75 | 1.92 | 1.78 | 1.63 | 1.126 | 0.789 | 71.17 | 12.4 |
| 9.0 | 0.59 | 0.57 | 0.76 | 1.81 | 1.74 | 1.57 | 1.110 | 0.769 | 70.18 | 12.0 |
| 9.1 | 0.61 | 0.57 | 0.80 | 1.70 | 1.70 | 1.52 | 1.102 | 0.744 | 68.65 | 11.4 |
| 9.2 | 0.65 | 0.58 | 0.85 | 1.62 | 1.65 | 1.50 | 1.101 | 0.720 | 67.18 | 10.8 |
| 9.3 | 0.71 | 0.59 | 0.89 | 1.55 | 1.59 | 1.49 | 1.104 | 0.698 | 65.83 | 10.2 |
| 9.4 | 0.77 | 0.62 | 0.93 | 1.51 | 1.52 | 1.47 | 1.109 | 0.676 | 64.39 | 9.6 |
| 9.5 | 0.84 | 0.68 | 0.97 | 1.48 | 1.47 | 1.46 | 1.122 | 0.654 | 62.99 | 9.1 |
| 9.6 | 0.92 | 0.73 | 1.03 | 1.48 | 1.44 | 1.45 | 1.141 | 0.639 | 62.16 | 8.7 |
| 9.7 | 0.98 | 0.78 | 1.11 | 1.53 | 1.42 | 1.49 | 1.165 | 0.635 | 62.46 | 8.5 |
| 9.8 | 0.98 | 0.82 | 1.14 | 1.61 | 1.39 | 1.59 | 1.184 | 0.646 | 64.20 | 8.8 |
| 9.9 | 0.92 | 0.88 | 1.09 | 1.66 | 1.38 | 1.70 | 1.186 | 0.666 | 66.85 | 9.2 |
| 10.0 | 0.82 | 0.94 | 0.96 | 1.63 | 1.38 | 1.75 | 1.169 | 0.679 | 68.77 | 9.5 |
| 10.1 | 0.77 | 0.99 | 0.83 | 1.54 | 1.40 | 1.67 | 1.146 | 0.670 | 68.60 | 9.3 |
| 10.2 | 0.79 | 1.02 | 0.79 | 1.45 | 1.43 | 1.53 | 1.135 | 0.648 | 66.96 | 8.9 |
| 10.5 | 0.91 | 1.05 | 0.99 | 1.32 | 1.47 | 1.36 | 1.157 | 0.597 | 63.51 | 7.6 |
| 11.0 | 1.14 | 1.08 | 1.13 | 1.29 | 1.49 | 1.42 | 1.206 | 0.581 | 64.74 | 7.3 |
| 11.5 | 1.16 | 1.02 | 1.12 | 1.54 | 1.60 | 1.50 | 1.224 | 0.632 | 73.64 | 8.4 |
| 12.0 | 1.06 | 1.06 | 1.10 | 1.39 | 1.38 | 1.51 | 1.196 | 0.596 | 72.53 | 7.6 |
| 12.5 | 1.25 | 1.27 | 1.11 | 1.39 | 1.63 | 1.48 | 1.253 | 0.598 | 75.75 | 7.8 |
| 13.0 | 1.31 | 0.98 | 1.20 | 1.68 | 1.76 | 1.63 | 1.268 | 0.666 | 87.69 | 9.3 |
| 13.5 | 0.93 | 0.86 | 0.84 | 1.69 | 1.64 | 1.68 | 1.176 | 0.711 | 97.28 | 10.2 |
| 14.0 | 0.92 | 0.94 | 0.90 | 1.55 | 1.59 | 1.44 | 1.162 | 0.657 | 93.24 | 9.0 |
| 14.5 | 0.97 | 0.87 | 0.96 | 1.54 | 1.54 | 1.44 | 1.165 | 0.648 | 95.22 | 8.8 |
| 15.0 | 0.89 | 1.00 | 1.08 | 1.71 | 1.63 | 1.60 | 1.207 | 0.682 | 103.64 | 9.5 |
| 15.5 | 0.70 | 0.81 | 0.90 | 1.65 | 1.87 | 1.81 | 1.173 | 0.756 | 118.82 | 11.4 |
| 16.0 | 0.70 | 0.57 | 0.71 | 1.55 | 1.84 | 1.74 | 1.117 | 0.766 | 124.25 | 11.9 |
| 16.5 | 0.61 | 0.43 | 0.65 | 1.56 | 1.77 | 1.83 | 1.089 | 0.791 | 132.21 | 12.7 |
| 17.0 | 0.63 | 0.22 | 0.27 | 1.52 | 1.69 | 1.83 | 1.023 | 0.821 | 141.38 | 14.2 |
| 17.5 | 0.51 | 0.11 | 0.13 | 1.70 | 1.47 | 1.55 | 0.960 | 0.819 | 145.25 | 15.2 |
| 18.0 | 0.15 | 0.16 | 0.14 | 1.62 | 1.34 | 1.35 | 0.893 | 0.804 | 146.63 | 15.6 |
| 18.5 | 0.05 | 0.14 | 0.16 | 1.20 | 1.32 | 1.23 | 0.829 | 0.754 | 141.38 | 15.3 |
| 19.0 | 0.18 | 0.04 | 0.11 | 1.10 | 1.22 | 1.20 | 0.803 | 0.729 | 140.47 | 15.1 |
| 19.5 | 0.25 | 0.00 | 0.11 | 1.06 | 1.04 | 1.05 | 0.766 | 0.685 | 135.36 | 14.7 |
| 20.0 | 0.21 | 0.09 | 0.15 | 1.06 | 0.95 | 1.02 | 0.765 | 0.661 | 134.07 | 13.9 |
| 20.5 | 0.20 | 0.10 | 0.12 | 1.04 | 0.98 | 1.03 | 0.764 | 0.665 | 138.08 | 14.0 |

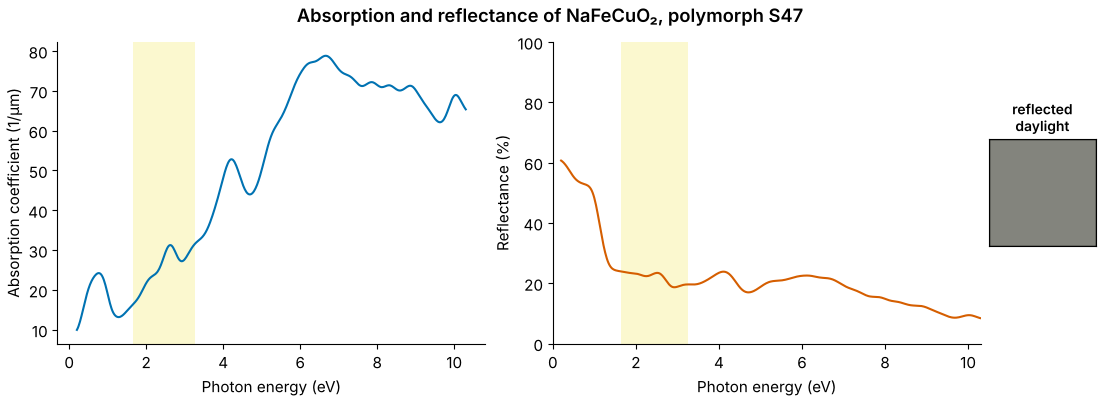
The absorption coefficient of the mean permittivity (left), and the reflectance face on as a mean over polarisations, smoothed by 0.05 eV (middle). Yellow marks the visible range. The square is the colour of reflected daylight.

Reflected daylight has the CIELAB coordinates L* 55, a* -1, b* 3, which is grey.

These are the most prominent peaks of the mean ε₂ between bands below 10 eV, after smoothing by 0.1 eV.

| Energy (eV) | ε₂ |
| --- | --- |
| 2.48 | 4.90 |
| 4.02 | 4.74 |
| 5.32 | 4.01 |

#### Energy loss and films

A fast electron loses energy in proportion to −Im(1/ε), which peaks at a plasmon, where ε₁ passes through zero. A peak at which ε₁ stays far from zero comes from transitions between bands, and the main plasmon can lie above the range shown. Local fields, which are left out, move such peaks. The curve is highest near the end of its range, and isn't reliable there, since local fields can damp such a rise strongly and the calculated bands are running out.

A free-standing film of thickness d passes the share |(1 − r²) e^(iδ) / (1 − r² e^(2iδ))|² of the light, with r = (√ε − 1)/(√ε + 1) and δ = 2π √ε d/λ. The table gives it in %, for the mean permittivity.

| Wavelength (nm) | 5 nm | 20 nm | 50 nm |
| --- | --- | --- | --- |
| 193 | 61.2 | 20.1 | 2.2 |
| 248 | 65.4 | 27.1 | 7.1 |
| 355 | 72.1 | 34.6 | 14.2 |
| 405 | 75.8 | 39.4 | 17.8 |
| 486 | 73.9 | 36.7 | 15.1 |
| 589 | 78.2 | 43.0 | 20.0 |
| 656 | 80.4 | 46.3 | 22.7 |
| 1064 | 89.4 | 65.9 | 40.1 |
| 1550 | 80.6 | 45.9 | 18.8 |
| 2500 | 72.1 | 34.0 | 12.5 |

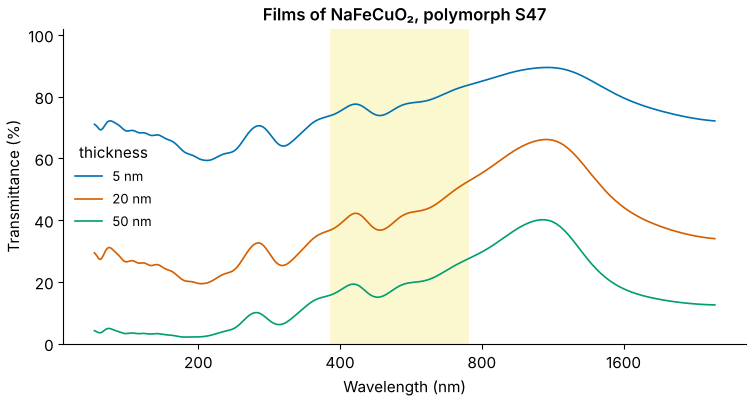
The transmittance of free-standing films of fine grains. Yellow marks the visible range.

#### Error bars

Each value was found again on each mesh alone. Its error bar is their standard deviation. The meshes are close to each other, and all have the same count along a₂ and a₃, so that covers only part of the sampling's error, and not the smearing, the functional or the assumed damping. Every mesh has the carriers' plasma energies, whose own error is left out.

|  | Value | 2×2×2 | 3×2×2 | 4×2×2 | ± |
| --- | --- | --- | --- | --- | --- |
| Plasma edge along y, where ε₁ first rises through zero (eV) | 1.30 | 1.23 | 1.19 | 1.46 | 0.14 |
| Reflectance at 193 nm (%) | 21.9 | 22.9 | 21.6 | 21.4 | 0.8 |
| Reflectance at 450 nm (%) | 20.3 | 23.4 | 18.5 | 19.1 | 2.7 |
| Reflectance at 589 nm (%) | 22.8 | 23.0 | 22.3 | 22.5 | 0.3 |
| Reflectance at 1550 nm (%) | 52.7 | 52.8 | 56.4 | 52.1 | 2.3 |

#### Limits

n, k, α, the loss function and the films use the plain mean of ε, which is rough wherever ε₁ has unlike signs along the axes.



Further known sources of error: the limited number of empty bands.

## Fermi surface and conduction of NaFeCuO2 (S47)

The bands are VASP's, in r²SCAN, with a Hubbard U where the polymorph has one.

The values are those of state S3, which stands for the polymorph. The share of S3 includes that of S47, which relaxed to nearly the same energy and volume.

The cell, in Å, is the one relaxed in r²SCAN+rVV10, with 60 atoms. Tensors are in its Cartesian frame.

```
    0.0000    -3.0133     0.0000
  -15.3668     1.5066     0.0000
    4.1015     0.0000   -15.1874
```

The density was found in r²SCAN+U, in VASP, with plane waves to 500 eV on an 11×3×2 mesh. 12 atoms start with a moment (opposed, as in the lowest of the calculated orders), and on the density's mesh the cell ends with 0.38 μB. The moments are kept fully ordered at every temperature. U − J is 2.7 eV on Fe, as fixed by matching HSE06's moment in this compound. The levels were then calculated on an 18×4×4 mesh, at 148 distinct points, and BoltzTraP2's Fourier series carried them to a 165×33×33 one. All that took 11890 s on 60 CPUs (AMD EPYC). These are the levels of the 8 bands that come nearest to the Fermi level, in eV from VASP's value of it, at the 120 points where one is nearest.

| k | Band 275↑ | Band 276↑ | Band 277↑ | Band 278↑ | Band 274↓ | Band 275↓ | Band 278↓ | Band 279↓ |
| --- | --- | --- | --- | --- | --- | --- | --- | --- |
| (0.333, 0, 0.5) | −0.112 | −0.001 | 0.259 | 0.287 | −0.234 | −0.110 | 0.406 | 0.478 |
| (0.333, 0.25, 0.5) | −0.113 | −0.001 | 0.260 | 0.284 | −0.233 | −0.111 | 0.406 | 0.478 |
| (−0.333, 0.25, 0.5) | −0.111 | −0.001 | 0.259 | 0.288 | −0.235 | −0.109 | 0.406 | 0.478 |
| (0.333, 0.5, 0.5) | −0.113 | −0.001 | 0.260 | 0.285 | −0.233 | −0.111 | 0.406 | 0.478 |
| (0.5, 0, 0.25) | −0.180 | −0.002 | 0.132 | 0.155 | −0.599 | −0.008 | 0.332 | 0.405 |
| (0.5, 0.25, 0.25) | −0.180 | −0.002 | 0.132 | 0.155 | −0.599 | −0.008 | 0.332 | 0.405 |
| (0.5, 0.5, 0.25) | −0.180 | −0.002 | 0.132 | 0.155 | −0.599 | −0.008 | 0.332 | 0.405 |
| (0.5, −0.25, 0.25) | −0.180 | −0.002 | 0.132 | 0.155 | −0.599 | −0.008 | 0.332 | 0.405 |
| (0.5, 0, 0.5) | −0.193 | 0.004 | 0.107 | 0.193 | −0.599 | −0.005 | 0.401 | 0.507 |
| (0.5, 0.25, 0.5) | −0.193 | 0.004 | 0.107 | 0.193 | −0.599 | −0.005 | 0.401 | 0.507 |
| (0.5, 0.5, 0.5) | −0.193 | 0.004 | 0.107 | 0.193 | −0.599 | −0.005 | 0.401 | 0.507 |
| (0.5, 0, 0) | −0.165 | −0.007 | 0.121 | 0.171 | −0.599 | −0.013 | 0.262 | 0.339 |
| (0.5, 0.25, 0) | −0.165 | −0.007 | 0.121 | 0.171 | −0.599 | −0.013 | 0.262 | 0.339 |
| (0.5, 0.5, 0) | −0.165 | −0.007 | 0.121 | 0.171 | −0.599 | −0.013 | 0.262 | 0.339 |
| (0.333, 0, 0.25) | −0.104 | −0.007 | 0.197 | 0.336 | −0.176 | −0.092 | 0.385 | 0.477 |
| (0.333, 0.25, 0.25) | −0.106 | −0.007 | 0.195 | 0.335 | −0.175 | −0.093 | 0.385 | 0.477 |
| (−0.333, 0.25, 0.25) | −0.103 | −0.007 | 0.197 | 0.336 | −0.176 | −0.091 | 0.386 | 0.478 |
| (0.333, 0.5, 0.25) | −0.106 | −0.007 | 0.196 | 0.334 | −0.175 | −0.093 | 0.387 | 0.477 |
| (−0.333, 0.5, 0.25) | −0.105 | −0.007 | 0.195 | 0.336 | −0.176 | −0.092 | 0.384 | 0.477 |
| (−0.333, −0.25, 0.25) | −0.106 | −0.007 | 0.195 | 0.334 | −0.175 | −0.093 | 0.386 | 0.477 |
| (−0.333, 0, 0.25) | −0.104 | −0.008 | 0.197 | 0.334 | −0.175 | −0.092 | 0.387 | 0.477 |
| (0.333, −0.25, 0.25) | −0.104 | −0.008 | 0.197 | 0.335 | −0.176 | −0.092 | 0.387 | 0.477 |
| (0.056, 0, 0.25) | −1.186 | −0.791 | −0.396 | 0.011 | −1.227 | −1.187 | 0.028 | 0.133 |
| (−0.056, 0, 0.25) | −1.185 | −0.790 | −0.398 | 0.011 | −1.227 | −1.187 | 0.027 | 0.133 |
| (0.056, −0.25, 0.25) | −1.185 | −0.789 | −0.404 | 0.011 | −1.234 | −1.184 | 0.027 | 0.134 |
| (0.056, 0.25, 0.25) | −1.190 | −0.792 | −0.395 | 0.012 | −1.236 | −1.187 | 0.030 | 0.131 |
| (−0.056, 0.25, 0.25) | −1.190 | −0.792 | −0.394 | 0.012 | −1.233 | −1.188 | 0.030 | 0.131 |
| (0.056, 0.5, 0.25) | −1.189 | −0.790 | −0.403 | 0.012 | −1.243 | −1.184 | 0.029 | 0.132 |
| (−0.056, 0.5, 0.25) | −1.190 | −0.791 | −0.401 | 0.012 | −1.243 | −1.185 | 0.030 | 0.131 |
| (−0.056, −0.25, 0.25) | −1.186 | −0.789 | −0.405 | 0.012 | −1.237 | −1.184 | 0.027 | 0.134 |
| (0, 0, 0) | −1.171 | −1.049 | −0.426 | −0.014 | −1.390 | −1.180 | −0.018 | 0.108 |
| (0, 0.25, 0) | −1.172 | −1.048 | −0.425 | −0.015 | −1.407 | −1.179 | −0.017 | 0.104 |
| (0, 0.5, 0) | −1.172 | −1.046 | −0.424 | −0.015 | −1.422 | −1.178 | −0.017 | 0.101 |
| (0.278, 0.25, 0.25) | −0.318 | 0.015 | 0.077 | 0.313 | −0.525 | −0.316 | 0.338 | 0.440 |
| (0.278, 0.5, 0.25) | −0.318 | 0.015 | 0.077 | 0.313 | −0.525 | −0.316 | 0.338 | 0.440 |
| (0.389, 0.25, 0.5) | 0.050 | 0.126 | 0.228 | 0.332 | 0.015 | 0.161 | 0.449 | 0.485 |
| (0.278, 0, 0.25) | −0.318 | 0.016 | 0.077 | 0.313 | −0.526 | −0.315 | 0.337 | 0.441 |
| (−0.278, 0, 0.25) | −0.318 | 0.016 | 0.076 | 0.313 | −0.525 | −0.316 | 0.337 | 0.441 |
| (−0.278, 0.25, 0.25) | −0.318 | 0.016 | 0.077 | 0.313 | −0.526 | −0.315 | 0.337 | 0.441 |
| (−0.278, 0.5, 0.25) | −0.318 | 0.016 | 0.077 | 0.313 | −0.525 | −0.316 | 0.338 | 0.440 |
| (0.278, −0.25, 0.25) | −0.318 | 0.016 | 0.077 | 0.313 | −0.525 | −0.315 | 0.338 | 0.441 |
| (−0.278, −0.25, 0.25) | −0.318 | 0.016 | 0.076 | 0.313 | −0.525 | −0.316 | 0.338 | 0.440 |
| (0.389, 0.5, 0.5) | 0.051 | 0.127 | 0.228 | 0.332 | 0.016 | 0.161 | 0.449 | 0.484 |
| (0.389, 0.25, 0.25) | 0.062 | 0.134 | 0.199 | 0.362 | 0.017 | 0.160 | 0.432 | 0.466 |
| (−0.389, −0.25, 0.25) | 0.062 | 0.133 | 0.199 | 0.362 | 0.017 | 0.160 | 0.432 | 0.467 |
| (0.389, 0, 0.5) | 0.052 | 0.127 | 0.228 | 0.332 | 0.017 | 0.161 | 0.450 | 0.484 |
| (0.389, 0.5, 0.25) | 0.063 | 0.134 | 0.199 | 0.363 | 0.018 | 0.160 | 0.432 | 0.467 |
| (−0.389, 0.5, 0.25) | 0.062 | 0.134 | 0.199 | 0.362 | 0.018 | 0.161 | 0.431 | 0.466 |
| (−0.389, 0.25, 0.5) | 0.052 | 0.128 | 0.228 | 0.332 | 0.018 | 0.162 | 0.450 | 0.483 |
| (0.389, 0.25, 0) | 0.069 | 0.137 | 0.183 | 0.397 | 0.019 | 0.155 | 0.407 | 0.470 |
| (0.389, 0, 0.25) | 0.063 | 0.134 | 0.199 | 0.362 | 0.019 | 0.161 | 0.431 | 0.466 |
| (−0.389, 0, 0.25) | 0.063 | 0.134 | 0.199 | 0.363 | 0.019 | 0.160 | 0.431 | 0.467 |
| (0.389, 0.5, 0) | 0.069 | 0.138 | 0.182 | 0.398 | 0.020 | 0.155 | 0.406 | 0.470 |
| (−0.389, 0.25, 0.25) | 0.063 | 0.134 | 0.199 | 0.363 | 0.020 | 0.161 | 0.431 | 0.467 |
| (0.389, −0.25, 0.25) | 0.064 | 0.135 | 0.198 | 0.363 | 0.020 | 0.160 | 0.431 | 0.467 |
| (0.333, 0, 0) | −0.058 | −0.024 | 0.168 | 0.358 | −0.145 | −0.021 | 0.361 | 0.503 |
| (−0.333, 0.25, 0) | −0.058 | −0.024 | 0.169 | 0.358 | −0.145 | −0.021 | 0.361 | 0.503 |
| (0.389, 0, 0) | 0.070 | 0.138 | 0.182 | 0.399 | 0.022 | 0.155 | 0.406 | 0.471 |
| (0.333, 0.25, 0) | −0.057 | −0.024 | 0.168 | 0.358 | −0.146 | −0.022 | 0.358 | 0.503 |
| (0.333, 0.5, 0) | −0.057 | −0.024 | 0.168 | 0.358 | −0.146 | −0.022 | 0.359 | 0.503 |
| (−0.389, 0.25, 0) | 0.070 | 0.139 | 0.182 | 0.400 | 0.023 | 0.155 | 0.406 | 0.471 |
| (0, 0.25, 0.25) | −1.240 | −0.845 | −0.435 | −0.041 | −1.409 | −1.223 | −0.024 | 0.070 |
| (0, 0.5, 0.25) | −1.240 | −0.843 | −0.444 | −0.041 | −1.418 | −1.221 | −0.025 | 0.070 |
| (0, 0, 0.25) | −1.240 | −0.843 | −0.437 | −0.042 | −1.395 | −1.224 | −0.027 | 0.072 |
| (0, −0.25, 0.25) | −1.239 | −0.841 | −0.446 | −0.042 | −1.406 | −1.222 | −0.027 | 0.073 |
| (0, 0.5, 0.5) | −1.266 | −0.567 | −0.505 | −0.189 | −1.416 | −1.241 | −0.132 | 0.031 |
| (0, 0, 0.5) | −1.266 | −0.556 | −0.505 | −0.183 | −1.399 | −1.244 | −0.128 | 0.032 |
| (0, 0.25, 0.5) | −1.266 | −0.562 | −0.505 | −0.186 | −1.409 | −1.243 | −0.130 | 0.032 |
| (0.056, 0.25, 0) | −1.136 | −1.005 | −0.387 | 0.033 | −1.224 | −1.132 | 0.035 | 0.160 |
| (−0.056, 0.25, 0) | −1.136 | −1.006 | −0.387 | 0.033 | −1.221 | −1.132 | 0.035 | 0.161 |
| (0.056, 0.5, 0) | −1.136 | −1.004 | −0.386 | 0.033 | −1.232 | −1.131 | 0.035 | 0.157 |
| (0.056, 0, 0) | −1.137 | −1.007 | −0.388 | 0.034 | −1.212 | −1.133 | 0.035 | 0.164 |
| (0.167, 0, 0.5) | −0.741 | −0.283 | −0.040 | 0.238 | −1.101 | −0.744 | 0.378 | 0.401 |
| (0.167, 0.25, 0.5) | −0.744 | −0.286 | −0.041 | 0.237 | −1.100 | −0.746 | 0.378 | 0.400 |
| (−0.167, 0.25, 0.5) | −0.742 | −0.284 | −0.041 | 0.237 | −1.101 | −0.744 | 0.378 | 0.401 |
| (0.167, 0.5, 0.5) | −0.744 | −0.287 | −0.041 | 0.237 | −1.100 | −0.747 | 0.378 | 0.400 |
| (0.222, 0, 0) | −0.521 | −0.409 | 0.056 | 0.172 | −0.679 | −0.518 | 0.379 | 0.393 |
| (0.222, 0.25, 0) | −0.523 | −0.409 | 0.056 | 0.173 | −0.679 | −0.520 | 0.380 | 0.394 |
| (−0.222, 0.25, 0) | −0.521 | −0.409 | 0.056 | 0.172 | −0.679 | −0.518 | 0.379 | 0.393 |
| (0.222, 0.5, 0) | −0.523 | −0.409 | 0.056 | 0.173 | −0.679 | −0.520 | 0.380 | 0.394 |
| (0.111, 0.5, 0.5) | −0.978 | −0.427 | −0.274 | 0.057 | −1.182 | −0.986 | 0.115 | 0.240 |
| (0.111, 0.25, 0.5) | −0.976 | −0.425 | −0.274 | 0.058 | −1.182 | −0.984 | 0.116 | 0.240 |
| (−0.111, 0.25, 0.5) | −0.973 | −0.422 | −0.274 | 0.059 | −1.182 | −0.982 | 0.117 | 0.240 |
| (0.111, 0, 0.5) | −0.971 | −0.420 | −0.274 | 0.060 | −1.182 | −0.980 | 0.118 | 0.240 |
| (0.056, 0, 0.5) | −1.187 | −0.518 | −0.441 | −0.119 | −1.248 | −1.197 | −0.063 | 0.092 |
| (0.444, 0.25, 0.5) | −0.171 | 0.063 | 0.150 | 0.227 | −0.384 | 0.063 | 0.368 | 0.513 |
| (0.444, 0, 0.5) | −0.171 | 0.065 | 0.149 | 0.227 | −0.384 | 0.064 | 0.369 | 0.513 |
| (0.444, 0.5, 0.5) | −0.171 | 0.064 | 0.149 | 0.227 | −0.384 | 0.064 | 0.368 | 0.513 |
| (0.056, 0.25, 0.5) | −1.190 | −0.524 | −0.441 | −0.122 | −1.255 | −1.197 | −0.065 | 0.092 |
| (−0.444, 0.25, 0.5) | −0.171 | 0.066 | 0.148 | 0.227 | −0.384 | 0.065 | 0.369 | 0.514 |
| (−0.056, 0.25, 0.5) | −1.189 | −0.522 | −0.441 | −0.121 | −1.253 | −1.197 | −0.065 | 0.092 |
| (0.278, 0, 0) | −0.313 | −0.097 | 0.067 | 0.281 | −0.396 | −0.307 | 0.312 | 0.373 |
| (0.278, 0.25, 0) | −0.314 | −0.098 | 0.067 | 0.279 | −0.396 | −0.308 | 0.311 | 0.372 |
| (−0.278, 0.25, 0) | −0.313 | −0.097 | 0.067 | 0.281 | −0.396 | −0.307 | 0.312 | 0.373 |
| (0.278, 0.5, 0) | −0.314 | −0.098 | 0.067 | 0.279 | −0.396 | −0.308 | 0.311 | 0.372 |
| (0.278, 0, 0.5) | −0.319 | 0.067 | 0.097 | 0.304 | −0.615 | −0.317 | 0.353 | 0.477 |
| (0.278, 0.25, 0.5) | −0.320 | 0.067 | 0.096 | 0.304 | −0.614 | −0.317 | 0.353 | 0.477 |
| (−0.278, 0.25, 0.5) | −0.319 | 0.067 | 0.097 | 0.304 | −0.615 | −0.317 | 0.353 | 0.478 |
| (0.056, 0.5, 0.5) | −1.191 | −0.528 | −0.441 | −0.123 | −1.260 | −1.196 | −0.067 | 0.091 |
| (0.278, 0.5, 0.5) | −0.320 | 0.067 | 0.096 | 0.304 | −0.614 | −0.317 | 0.353 | 0.477 |
| (0.444, 0.25, 0.25) | −0.161 | 0.073 | 0.157 | 0.193 | −0.392 | 0.078 | 0.316 | 0.445 |
| (0.444, 0, 0.25) | −0.161 | 0.074 | 0.157 | 0.193 | −0.391 | 0.080 | 0.316 | 0.446 |
| (0.444, 0.5, 0.25) | −0.162 | 0.074 | 0.158 | 0.193 | −0.391 | 0.078 | 0.318 | 0.445 |
| (−0.444, −0.25, 0.25) | −0.161 | 0.074 | 0.156 | 0.193 | −0.392 | 0.078 | 0.316 | 0.445 |
| (−0.444, 0, 0.25) | −0.161 | 0.075 | 0.157 | 0.193 | −0.391 | 0.078 | 0.318 | 0.445 |
| (−0.444, 0.5, 0.25) | −0.161 | 0.075 | 0.156 | 0.193 | −0.391 | 0.079 | 0.315 | 0.446 |
| (0.444, −0.25, 0.25) | −0.162 | 0.075 | 0.157 | 0.193 | −0.391 | 0.079 | 0.318 | 0.446 |
| (−0.444, 0.25, 0.25) | −0.161 | 0.076 | 0.156 | 0.193 | −0.391 | 0.079 | 0.317 | 0.446 |
| (0.444, 0.25, 0) | −0.150 | 0.079 | 0.156 | 0.183 | −0.398 | 0.103 | 0.287 | 0.387 |
| (0.444, 0.5, 0) | −0.150 | 0.079 | 0.156 | 0.183 | −0.398 | 0.103 | 0.287 | 0.387 |
| (0.444, 0, 0) | −0.150 | 0.080 | 0.156 | 0.183 | −0.398 | 0.104 | 0.288 | 0.387 |
| (−0.444, 0.25, 0) | −0.150 | 0.080 | 0.156 | 0.183 | −0.397 | 0.104 | 0.288 | 0.387 |
| (0.222, 0, 0.5) | −0.523 | −0.118 | 0.172 | 0.233 | −0.920 | −0.521 | 0.380 | 0.391 |
| (−0.222, 0.25, 0.5) | −0.523 | −0.118 | 0.172 | 0.233 | −0.920 | −0.521 | 0.380 | 0.391 |
| (0.222, 0.25, 0.5) | −0.524 | −0.119 | 0.172 | 0.233 | −0.919 | −0.522 | 0.379 | 0.391 |
| (0.222, 0.5, 0.5) | −0.524 | −0.119 | 0.172 | 0.233 | −0.919 | −0.522 | 0.379 | 0.391 |
| (0.222, 0, 0.25) | −0.522 | −0.220 | 0.104 | 0.175 | −0.829 | −0.521 | 0.367 | 0.414 |
| (0.222, 0.25, 0.25) | −0.524 | −0.220 | 0.104 | 0.175 | −0.829 | −0.522 | 0.367 | 0.413 |
| (−0.222, 0.25, 0.25) | −0.522 | −0.220 | 0.104 | 0.175 | −0.829 | −0.521 | 0.367 | 0.414 |
| (0.222, 0.5, 0.25) | −0.523 | −0.221 | 0.104 | 0.175 | −0.828 | −0.522 | 0.366 | 0.412 |

For the density VASP printed:

```
       N       E                     dE             d eps       ncg     rms          rms(c)
DAV:   1     0.148474010525E+05    0.14847E+05   -0.21647E+05 52785   0.292E+03
DAV:   2     0.345376184641E+04   -0.11394E+05   -0.10690E+05 58185   0.117E+03
DAV:   3     0.859492782835E+02   -0.33678E+04   -0.31708E+04 84780   0.775E+02
DAV:   4    -0.633884176250E+03   -0.71983E+03   -0.64798E+03 91815   0.432E+02
DAV:   5    -0.794839338302E+03   -0.16096E+03   -0.14998E+03 92640   0.284E+02
DAV:   6    -0.830205877812E+03   -0.35367E+02   -0.34096E+02 93375   0.126E+02    0.825E+01
DAV:   7    -0.576316659382E+03    0.25389E+03   -0.45767E+02 85035   0.241E+02    0.474E+01
DAV:   8    -0.567716523993E+03    0.86001E+01   -0.20794E+02 90705   0.144E+02    0.401E+01
DAV:   9    -0.565572167074E+03    0.21444E+01   -0.48816E+01 92475   0.703E+01    0.308E+01
DAV:  10    -0.566075624453E+03   -0.50346E+00   -0.15023E+01 88905   0.439E+01    0.268E+01
DAV:  11    -0.565932299222E+03    0.14333E+00   -0.64498E+00 87750   0.295E+01    0.172E+01
DAV:  12    -0.566161441642E+03   -0.22914E+00   -0.34769E+00 85740   0.235E+01    0.102E+01
DAV:  13    -0.566275488012E+03   -0.11405E+00   -0.14704E+00 77850   0.145E+01    0.482E+00
DAV:  14    -0.566361425441E+03   -0.85937E-01   -0.49424E-01 89040   0.749E+00    0.247E+00
DAV:  15    -0.566367345815E+03   -0.59204E-02   -0.15698E-01 89715   0.510E+00    0.172E+00
DAV:  16    -0.566373643579E+03   -0.62978E-02   -0.51654E-02 90645   0.299E+00    0.119E+00
DAV:  17    -0.566370182846E+03    0.34607E-02   -0.33751E-02 82260   0.328E+00    0.608E-01
DAV:  18    -0.566372687119E+03   -0.25043E-02   -0.21785E-02 89610   0.143E+00    0.373E-01
DAV:  19    -0.566373433191E+03   -0.74607E-03   -0.49633E-03 84630   0.746E-01    0.271E-01
DAV:  20    -0.566373601725E+03   -0.16853E-03   -0.15821E-03 67275   0.444E-01    0.176E-01
DAV:  21    -0.566373866643E+03   -0.26492E-03   -0.56230E-04 48990   0.375E-01    0.107E-01
DAV:  22    -0.566373999487E+03   -0.13284E-03   -0.82450E-04 52635   0.303E-01    0.578E-02
DAV:  23    -0.566374062367E+03   -0.62880E-04   -0.37242E-04 41400   0.171E-01    0.416E-02
DAV:  24    -0.566374079038E+03   -0.16671E-04   -0.95473E-05 31335   0.136E-01    0.270E-02
DAV:  25    -0.566374088010E+03   -0.89714E-05   -0.67270E-05 30465   0.117E-01
   1 F= -.56637409E+03 E0= -.56634573E+03  d E =-.567161E-01  mag=     0.3753
```

### The Fermi surface

Counting the electrons on the fine mesh at 300 K puts the Fermi level +25 meV from VASP's. The sheets are:

| Band | Share of the zone filled | States per eV and cell | Speed (10⁶ m/s) | Width (eV) |
| --- | --- | --- | --- | --- |
| 275↑ | 0.921 | 1.06 | 0.25 | 1.34 |
| 276↑ | 0.713 | 2.60 | 0.16 | 1.19 |
| 277↑ | 0.407 | 1.02 | 0.23 | 0.77 |
| 278↑ | 0.135 | 1.02 | 0.20 | 0.59 |
| 274↓ | 0.966 | 0.772 | 0.24 | 1.44 |
| 275↓ | 0.767 | 1.33 | 0.24 | 1.41 |
| 276↓ | 0.559 | 0.854 | 0.26 | 1.24 |
| 277↓ | 0.400 | 0.606 | 0.30 | 0.85 |
| 278↓ | 0.118 | 1.03 | 0.17 | 0.58 |
| 279↓ | 0.014 | 0.414 | 0.10 | 0.48 |

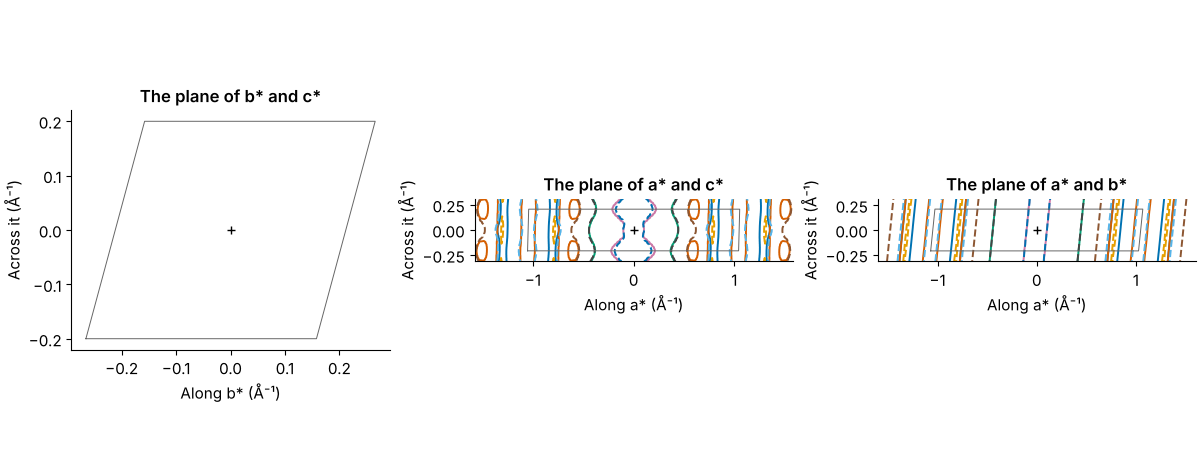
The Fermi surface of NaFeCuO2 (S47), cut by three planes through Γ, which the cross marks. The grey outline is one cell of the reciprocal lattice, whose a*, b* and c* lie along the Cartesian directions (−0.10, −0.99, −0.03), (−0.97, 0.00, −0.26) and (0.00, 0.00, −1.00). No sheet crosses a plane that is empty. Colours tell neighbouring bands apart, and repeat. Dashed lines are those of spin ↓, the minority.

### Conduction

With one time τ between collisions, σ/τ = e² ∑ vv (−∂f/∂E) over a unit volume. At 300 K, in 10¹⁹ S/(m s), it is:

```
    0.102     0.000    -0.373
    0.000     9.825     0.000
   -0.373     0.000     1.383
```

Each principal value gives a plasma energy ħ√(σ/τε₀). With one free path λ instead, σ/λ is the same sum with each term over its speed. In 10¹⁴ S/m² it is:

```
    0.045     0.000    -0.164
    0.000     3.799     0.000
   -0.164     0.000     0.610
```

10 bands cross the Fermi level, with 0.18 states per eV and atom and a root mean square speed of 0.21×10⁶ m/s. The unscreened plasma energies along the principal axes are 0.022, 0.85 and 2.2 eV. The product of the resistivity and the free path is 67×10⁻¹⁶ Ω m², the inverse of the mean σ/λ, which is for grains side by side.

| T (K) | Fermi level (meV) | States per eV and atom | σ/τ (S/(m s)) | σ/τ on the coarser mesh | S (μV/K) | S on the coarser mesh |
| --- | --- | --- | --- | --- | --- | --- |
| 300 | +25 | 0.180 | 3.77×10¹⁹ | 1.94×10¹⁹ | +18.9 | +9.7 |
| 600 | +14 | 0.169 | 3.83×10¹⁹ | 2.06×10¹⁹ | +24.5 | +23.9 |
| 900 | −3 | 0.165 | 3.86×10¹⁹ | 2.22×10¹⁹ | +27.9 | +38.8 |

### Limits

The crystal conducts over twenty times worse along (0.97, 0.00, 0.26) than across it, so band transport hardly applies that way. Two bands touch within 0.1 eV of the Fermi level. The Fourier series rounds that crossing, which tends to make the density of states too high and the speeds too low. A mesh twice as coarse, on the same density, changes the mean σ/τ by 49%, and a Fourier series smooths the places where bands cross. Spin–orbit coupling is left out. The time between collisions wasn't calculated, since that needs the coupling to phonons, so no resistivity is predicted. One time for all carriers often gives a metal's Seebeck coefficient the wrong sign.
